# Simulated properties of TiMn2Se4O2, polymorph S12

The nominal charges in TiMn2Se4O2 are Ti +4, Mn +4, Se -2 and O -2. A structure search gave the polymorphs and their orderings their names. “The learned potential” is the interatomic potential of that search. Our DFT code, like VASP, is a plane-wave DFT code. r²SCAN+EpsX is a hybrid whose share of exact exchange is set by the crystal's calculated ε∞. These logs supplement a report on the compound, whose other calculations supply the inputs that aren't derived here.

S12, an ordered state, as relaxed in r²SCAN+rVV10 with no U, in fractional coordinates:
P21/c; a 8.883, b 14.274, c 5.405, α 90.0, β 92.4, γ 90.0
Ti 4e 0.953 0.286 0.755
Mn 4e 0.792 0.596 0.835
Mn 4e 0.691 0.398 0.346
Se 4e 0.616 0.921 0.757
Se 4e 0.433 0.318 0.402
Se 4e 0.886 0.559 0.379
Se 4e 0.732 0.418 0.866
O 4e 0.155 0.702 0.568
O 4e 0.067 0.297 0.070
Ti has 5 Se/O at 1.83–2.75 Å (uncounted ones from 2.80); Mn has 6 Se/O at 2.01–3.07 Å; Ti–Ti contacts of 2.89 Å; Se–Se contacts of 2.41–2.48 Å.
By those neighbours, the Ti polyhedra share edges with one another and form chains; the Mn polyhedra share corners, edges and faces with one another and form chains. All the bonds between cations and anions together form a three-dimensional network.

A calculation below may use another cell or other axes, or relax the structure again.

## Magnetism of TiMn2Se4O2, polymorph S12

These runs look for the magnetic ground state. They fix a Hubbard U, try several fillings of the open shells, and go on to compare spin orders where there are any to compare.

Starting structure, polymorph S12, as r²SCAN+rVV10 relaxed it
atoms  volume (Å³ an atom)
36     19.021

Our DFT code, linear response in r²SCAN+U, polymorph S12, in a first state, with U in = Mn 4.0 eV, cell repeated 2×1×1
Crystal: 72 atoms, lattice volume = 1369.524 Å³
Mn (atom 12 and its equivalents): n₀ = 5.2051, χ₀ = -0.0669 eV⁻¹, χ = -0.0542 eV⁻¹, U = 3.499 eV
Mn (atom 13 and its equivalents): n₀ = 5.2086, χ₀ = -0.0672 eV⁻¹, χ = -0.0541 eV⁻¹, U = 3.613 eV

Our DFT code, linear response in r²SCAN+U, polymorph S12, in the lowest state of the search below, with U in = Mn 3.56 eV, cell repeated 2×1×1
Crystal: 72 atoms, lattice volume = 1369.524 Å³
Mn (atom 12 and its equivalents): n₀ = 5.2143, χ₀ = -0.0720 eV⁻¹, χ = -0.0573 eV⁻¹, U = 3.560 eV
Mn (atom 13 and its equivalents): n₀ = 5.2175, χ₀ = -0.0722 eV⁻¹, χ = -0.0570 eV⁻¹, U = 3.677 eV

U by element, polymorph S12. The U used comes from the state before the last search, as the mean over that element's sites, and the last column is how far it moves when recalculated in that search's lowest state
element  U used (eV)  from             change (eV)
Mn       3.56         linear response  0.06

Occupation-matrix control in r²SCAN+U, polymorph S12, Mn with 3 electrons: 12 of 12 starts converged, and the lowest 10 end within 1 meV an ion of each other
above lowest (eV an ion)  gap (eV)  moments (μB)
0.0000                    0.63      Mn |m| 4.04 to 4.06

Our DFT code, U-ramping in r²SCAN+U, polymorph S12 (some columns)
ramp step   1: up U = 0.0000 eV  F+E_penalty+E_count = -133476.55183602 eV  (n_scf = 26, accepted)
ramp step   2: up U = 0.2500 eV  F+E_penalty+E_count = -133476.15720721 eV  (n_scf = 12, accepted)
ramp step   3: up U = 0.5000 eV  F+E_penalty+E_count = -133475.77390756 eV  (n_scf = 12, accepted)
ramp step   4: up U = 1.0000 eV  F+E_penalty+E_count = -133475.03939786 eV  (n_scf = 12, accepted)
ramp step   5: up U = 1.5000 eV  F+E_penalty+E_count = -133474.34483615 eV  (n_scf = 12, accepted)
ramp step   6: up U = 2.2500 eV  F+E_penalty+E_count = -133473.37138020 eV  (n_scf = 13, accepted)
ramp step   7: up U = 3.0000 eV  F+E_penalty+E_count = -133472.47231653 eV  (n_scf = 12, accepted)
ramp step   8: up U = 3.5600 eV  F+E_penalty+E_count = -133471.84504739 eV  (n_scf = 12, accepted)

The routes to the ground state at that U, polymorph S12. Each is named for its start, which the run is free to leave. The fillings tried have the nominal charge's count of electrons, or one within an electron of it. Where none of them beat the state that the search began with, an element's lowest filling is that state's
route                          E (eV)         gap (eV)  moments (μB)
lowest of all                  -133471.9451   0.8       Mn -4.05,+4.03,-4.05,+4.03,+4.03,-4.05,-4.05,+4.03
each element's lowest filling  -133471.84505  0.632     Mn +4.06,+4.04,+4.06,+4.04,+4.04,+4.06,+4.06,+4.04
Our code's search              -133471.9451   0.8       Mn -4.05,+4.03,-4.05,+4.03,+4.03,-4.05,-4.05,+4.03
U-ramping                      -133471.84505  0.632     Mn +4.06,+4.04,+4.06,+4.04,+4.04,+4.06,+4.06,+4.04

The state that goes on, after relaxation of the cell and atoms in r²SCAN+U+D4, polymorph S12
state      atoms  volume (Å³ an atom)  space group  E (eV)         gap (eV)  moments (μB)
filling 1  36     19.604               P2_1/c       -133476.35032  0.767     Mn +4.14,+4.12,+4.14,+4.12,+4.12,+4.14,+4.14,+4.12

The primitive cell to which the supercells and wavevectors below refer, and its spins, polymorph S12
a =  -0.2546   0.0002   5.4173  (Å; length 5.423)
b =   8.9857   0.0001  -0.0022  (Å; length 8.986)
c =   0.0002  14.4981   0.0006  (Å; length 14.498)
element  fractional position   moment (μB)
Mn       0.8301 0.8048 0.5937  +4.14
Mn       0.3449 0.6803 0.3970  +4.12
Mn       0.6687 0.1955 0.0937  +4.14
Mn       0.1544 0.3200 0.8970  +4.12
Mn       0.6542 0.3201 0.6034  +4.12
Mn       0.1689 0.1955 0.4067  +4.14
Mn       0.3302 0.8048 0.9067  +4.14
Mn       0.8446 0.6803 0.1034  +4.12

Collinear spin orders in r²SCAN+U, polymorph S12: the lowest 14 of 32, each against parallel spins in its own supercell (rows of the matrix on the primitive cell)
supercell    spins             above parallel (meV a primitive cell)  gap (eV)
101/010/002  dddduuuuuuuudddd  -105.888                               1.03
110/020/001  duddddududuuuudu  -88.207                                1.08
110/020/001  udddduuuduuuuddd  -86.104                                1.02
101/010/002  ddddduuduuuuuddu  -85.827                                1.00
110/020/001  ddduddduduuduuud  -84.246                                1.01
110/020/001  duduuududdudddud  -83.976                                1.01
110/020/001  uuduuuudududdddu  -78.622                                1.01
101/010/002  ududuuudduduuddu  -76.723                                0.94
101/010/002  dddddddduuuuuduu  -75.540                                0.92
101/010/002  udddududduuddudu  -73.945                                0.89
101/010/002  ududddudduduuddu  -71.456                                0.92
100/020/001  duududududdududu  -70.950                                1.03
101/010/002  udduududduudduuu  -68.700                                0.84
100/010/001  ududduud          -64.373                                0.90

The order that is called the lowest from here on, polymorph S12
dddduuuuuuuudddd in 101/010/002
By total energy a primitive cell, a run in another supercell lies below it, because the two supercells' parallel starts differ by more than its lead over that run. That can come from their k-meshes, or from a parallel start trapped in a higher state, which would flatter its supercell's orders, so this order may not be the lowest.

Heisenberg fit, E = −Σ J s·s′ over pairs of unit spins within 7.0 Å, polymorph S12: 32 orders, rms energy 62.925 meV, rms miss of an order that is left out 4.087 meV
pair   distance (Å)  pairs a cell  J (meV)         error (meV)
Mn–Mn  4.00–4.01     4             0.079           0.239
Mn–Mn  4.18–4.18     4             -1.974          0.234
Mn–Mn  4.42–4.42     4             -3.522          0.251
Mn–Mn  4.74–4.77     8             -0.067          0.181
Mn–Mn  5.05–5.05     4             -0.141          0.246
Mn–Mn  5.29–5.29     4             -0.361          0.251
Mn–Mn  5.42–5.42     8             -2.716          0.098
Mn–Mn  5.68–5.68     2             -0.388          0.393
Mn–Mn  5.81–5.81     2             -1.456          0.424
Mn–Mn  6.28–6.28     4             0.011           0.242
Mn–Mn  6.39–6.39     4             -1.540          0.246
Mn–Mn  6.45–6.49     6             -0.511          0.194
Mn–Mn  6.56–6.56     4             -0.426          0.242
Mn–Mn  6.63–6.63     2             -0.489          0.352
Mn–Mn  6.95–6.95     2             not determined

Our DFT code, HSE06, polymorph S12, the lowest order, run in supercell 101/010/002
Crystal: 72 atoms, lattice volume = 1411.463 Å³
Magnetization: 0.0000 μB (472.0000 up, 472.0000 down)
Absolute magnetization: 78.0674 μB (∫|ρ↑−ρ↓|, with the PAW one-centre terms)
E sigma→0 (E₀):  -266551.237716 eV

Our DFT code, HSE06, polymorph S12, a rival (ddddduuduuuuuddu in 101/010/002), run in supercell 101/010/002
Crystal: 72 atoms, lattice volume = 1411.463 Å³
Magnetization: 0.0000 μB (472.0000 up, 472.0000 down)
Absolute magnetization: 78.2169 μB (∫|ρ↑−ρ↓|, with the PAW one-centre terms)
E sigma→0 (E₀):  -266551.183712 eV

Classical Monte Carlo on the fitted couplings, without anisotropy, polymorph S12. Those that aren't determined keep the damped fit's own values. The order parameter m is the root of the spins' share in their strongest wavevector, and the other columns are the largest cell's. χ is from the net moment's mean square with nothing subtracted, so in a cell with a net moment it grows with the cell
T (K)  m, 384 spins  m, 1536 spins  m, 3072 spins  C (k_B a spin)  χ (μB/T a spin)  net moment / saturation  wavevector
5.67   0.899         0.872          0.872          0.86            0.0257           0.003                    0.5 0 0
7.53   0.853         0.829          0.839          1.14            0.0294           0.004                    0.5 0 0
9.99   0.801         0.730          0.779          1.20            0.0302           0.005                    0.5 0 0
12.3   0.729         0.582          0.705          1.00            0.0298           0.005                    0.5 0 0
16.4   0.596         0.527          0.473          1.43            0.0287           0.006                    0.5 0 0
20.3   0.513         0.399          0.330          1.72            0.0339           0.007                    0.5 0 0.25
26.9   0.338         0.216          0.159          1.02            0.0347           0.008                    0.5 0 0.25
35.7   0.292         0.165          0.121          0.54            0.0349           0.009                    0.5 0 0.25
47.4   0.272         0.149          0.109          0.28            0.0347           0.011                    0.5 0.125 0

Peaks in that Monte Carlo, polymorph S12
spins  peak of m's variance (K)  maximum of smoothed C (K)  its height (k_B a spin)
384    14.02                     23.4                       1.63
1536   13.3                      20.3                       1.76
3072   17.94                     21.8                       1.77
peak of m's variance for 8 sets of couplings drawn from the fit's errors, each cooled through half as many temperatures, 384 spins (K): 18.12, 3.77, 7.03, 9.41, 10.37, 14.67, 18.32, 11.42
their standard deviation (K): 5.15
m at the lowest temperature (1.28 K), from the smallest cell to the largest: 0.978, 0.974, 0.975
the largest cell's strongest wavevector at the 41 temperatures below the peak: 0.5 0 0 at 40; 0.5 0 0.25 at 1
its highest m there: 0.975

The lowest order after its own relaxation in r²SCAN+U+D4, polymorph S12. A supercell has its own k-mesh, so this energy doesn't compare with the primitive cell's
state         atoms  volume (Å³ an atom)  space group  E (eV)         gap (eV)  moments (μB)
lowest order  72     19.534               P2_1/c       -266952.93584  1.046     Mn |m| 4.10 to 4.12



Our DFT code, the lowest of the runs with spin–orbit coupling, polymorph S12. Fully relativistic potentials give this energy a zero of its own
Magnetization: |M| = 0.0000 μB,  M = (-0.0000, -0.0000, -0.0000) μB
E sigma→0 (E₀):  -266814.897443 eV
--- Hubbard shell moments (per corrected site; Tr N in electrons; μ in μ_B) ---
  shell 0 (Mn): Tr N=5.2149  μ_S=(-4.0579, -0.0505, +2.4097)  μ_L=(-0.0040, +0.0010, +0.0022)  μ=(-4.0619, -0.0495, +2.4118)
  shell 1 (Mn): Tr N=5.2127  μ_S=(-4.0620, -0.0506, +2.4123)  μ_L=(-0.0037, +0.0012, +0.0017)  μ=(-4.0657, -0.0494, +2.4140)
  shell 2 (Mn): Tr N=5.2148  μ_S=(-4.0579, -0.0505, +2.4097)  μ_L=(-0.0040, -0.0011, +0.0022)  μ=(-4.0619, -0.0516, +2.4119)
  shell 3 (Mn): Tr N=5.2126  μ_S=(-4.0618, -0.0505, +2.4122)  μ_L=(-0.0037, -0.0013, +0.0018)  μ=(-4.0656, -0.0518, +2.4140)
  shell 4 (Mn): Tr N=5.2127  μ_S=(+4.0620, +0.0506, -2.4123)  μ_L=(+0.0037, -0.0012, -0.0017)  μ=(+4.0657, +0.0494, -2.4140)
  (the other shells' lines are left out)

Our DFT code, high-frequency dielectric tensor by linear response in HSE06, polymorph S12, and the hybrid's share of exact exchange
  8.712    0.001   -0.225
  0.001    6.797   -0.001
 -0.225   -0.001    7.501
3 / trace = 3 / 23.011 = 0.13
Our DFT code warned that the k-mesh looks too coarse for this response.

### Limits

An order is the lowest only among the collinear ones that were tried, and on the one state of the open shells that they started from. Any temperature is for classical spins with fitted couplings. For an open f shell that isn't half filled, those leave out the shell's large anisotropy, and the temperature is no prediction.

## Thermal expansion and heat capacity of polymorph S12

The phonons here are calculated in the learned interatomic potential that was used for the structure search.

A harmonic crystal doesn't expand. A real one does because its frequencies change with strain, so that straining it can lower the phonons' free energy at the cost of some elastic energy. Two routes are taken. The first expands to first order about the static structure, which gives every direction. The second finds the least of the free energy over several volumes, which also gives the bulk modulus against temperature, but it keeps the static shape of the cell at each volume. Neither includes the change of frequency that the phonons' own amplitudes bring.

### Polymorph S12

The structure (P2_1/c, 36 atoms) was taken from DFT and relaxed again in the learned potential, since phonons need a structure at rest in the forces that are used. Its volume went from 19.021 to 19.104 Å³ per atom, a change of 0.4%, and the furthest that an atom moved within the cell was 0.146 Å. The conventional cell is then a = 8.893, b = 14.354 and c = 5.394 Å, with α = 90.0°, β = 92.7° and γ = 90.0°.

The force constants come from moving each of the 36 atoms of the primitive cell by ±0.02 Å along three axes, in a supercell of 2088 atoms whose shortest repeat is 36.1 Å. On a mesh of 12×8×4 wave vectors, which avoids Γ, the frequencies reach 22.58 THz and average 6.68 THz. The lowest is 0.27 THz, so none is imaginary.

The mesh's modes are spread as follows, per atom of the crystal. Each mode is divided among the elements by their shares of its kinetic energy.

| Frequency (THz) | All | O | Ti | Mn | Se |
| --- | --- | --- | --- | --- | --- |
| 0.00 to 0.75 | 0.0090 | 0.0006 | 0.0008 | 0.0020 | 0.0056 |
| 0.75 to 1.51 | 0.1292 | 0.0036 | 0.0051 | 0.0371 | 0.0833 |
| 1.51 to 2.26 | 0.3041 | 0.0070 | 0.0119 | 0.0911 | 0.1940 |
| 2.26 to 3.01 | 0.2393 | 0.0085 | 0.0154 | 0.0653 | 0.1501 |
| 3.01 to 3.76 | 0.3429 | 0.0131 | 0.0194 | 0.0757 | 0.2347 |
| 3.76 to 4.52 | 0.2412 | 0.0151 | 0.0193 | 0.0622 | 0.1445 |
| 4.52 to 5.27 | 0.3147 | 0.0291 | 0.0357 | 0.0869 | 0.1629 |
| 5.27 to 6.02 | 0.2470 | 0.0398 | 0.0269 | 0.0962 | 0.0842 |
| 6.02 to 6.78 | 0.1727 | 0.0242 | 0.0138 | 0.0761 | 0.0586 |
| 6.78 to 7.53 | 0.1257 | 0.0122 | 0.0037 | 0.0130 | 0.0968 |
| 7.53 to 8.28 | 0.2076 | 0.0422 | 0.0212 | 0.0307 | 0.1135 |
| 8.28 to 9.03 | 0.0263 | 0.0074 | 0.0124 | 0.0055 | 0.0010 |
| 9.03 to 9.79 | 0.0946 | 0.0509 | 0.0281 | 0.0142 | 0.0015 |
| 9.79 to 10.54 | 0.0417 | 0.0206 | 0.0167 | 0.0038 | 0.0005 |
| 10.54 to 11.29 | 0.0210 | 0.0107 | 0.0089 | 0.0011 | 0.0002 |
| 11.29 to 12.05 | 0.0508 | 0.0321 | 0.0168 | 0.0015 | 0.0004 |
| 12.05 to 12.80 | 0.0064 | 0.0043 | 0.0018 | 0.0002 | 0.0001 |
| 12.80 to 13.55 | 0.0741 | 0.0616 | 0.0112 | 0.0010 | 0.0003 |
| 13.55 to 14.30 | 0.0453 | 0.0291 | 0.0151 | 0.0009 | 0.0002 |
| 14.30 to 15.06 | 0.0062 | 0.0039 | 0.0021 | 0.0001 | 0.0001 |
| 15.06 to 15.81 | 0.0042 | 0.0027 | 0.0014 | 0.0001 | 0.0000 |
| 15.81 to 16.56 | 0.0191 | 0.0150 | 0.0038 | 0.0002 | 0.0001 |
| 16.56 to 17.32 | 0.0548 | 0.0401 | 0.0140 | 0.0005 | 0.0003 |
| 18.07 to 18.82 | 0.0292 | 0.0252 | 0.0037 | 0.0002 | 0.0001 |
| 18.82 to 19.58 | 0.0783 | 0.0653 | 0.0124 | 0.0005 | 0.0001 |
| 19.58 to 20.33 | 0.0036 | 0.0029 | 0.0007 | 0.0000 | 0.0000 |
| 21.08 to 21.83 | 0.0622 | 0.0577 | 0.0040 | 0.0005 | 0.0001 |
| 21.83 to 22.59 | 0.0489 | 0.0418 | 0.0068 | 0.0002 | 0.0001 |

#### Heat capacity and entropy

With x = hν/kT, a mode adds k·x²eˣ/(eˣ − 1)² to the heat capacity, k[x/(eˣ − 1) − ln(1 − e⁻ˣ)] to the entropy, and hν/2 + kT ln(1 − e⁻ˣ) to the free energy. These are averaged over the mesh, and given per atom. The mean square frequency is 71.75 THz², which corresponds to a Debye temperature of (h/k)·√(5⟨ν²⟩/3) = 525 K.

| T (K) | Free energy (meV) | Energy (meV) | Entropy (k) | Cv (k) | Cv (J/(g K)) |
| --- | --- | --- | --- | --- | --- |
| 0 | 41.45 | 41.45 | 0.0000 | 0.0000 | 0.0000 |
| 30 | 41.33 | 41.77 | 0.1703 | 0.3885 | 0.0575 |
| 40 | 41.12 | 42.20 | 0.3142 | 0.6238 | 0.0923 |
| 50 | 40.78 | 42.84 | 0.4783 | 0.8531 | 0.1263 |
| 75 | 39.27 | 45.23 | 0.9207 | 1.3379 | 0.1980 |
| 100 | 36.82 | 48.51 | 1.3563 | 1.6873 | 0.2497 |
| 125 | 33.45 | 52.42 | 1.7612 | 1.9378 | 0.2868 |
| 150 | 29.25 | 56.81 | 2.1317 | 2.1234 | 0.3143 |
| 200 | 18.63 | 66.55 | 2.7803 | 2.3777 | 0.3519 |
| 250 | 5.44 | 77.17 | 3.3296 | 2.5403 | 0.3759 |
| 300 | −9.95 | 88.36 | 3.8030 | 2.6497 | 0.3921 |
| 350 | −27.25 | 99.95 | 4.2176 | 2.7260 | 0.4034 |
| 400 | −46.23 | 111.82 | 4.5853 | 2.7809 | 0.4116 |
| 450 | −66.71 | 123.90 | 4.9153 | 2.8213 | 0.4175 |
| 500 | −88.54 | 136.12 | 5.2142 | 2.8518 | 0.4221 |
| 600 | −135.80 | 160.89 | 5.7382 | 2.8938 | 0.4283 |
| 700 | −187.22 | 185.95 | 6.1864 | 2.9204 | 0.4322 |
| 800 | −242.25 | 211.20 | 6.5776 | 2.9383 | 0.4348 |
| 900 | −300.46 | 236.58 | 6.9245 | 2.9508 | 0.4367 |
| 1000 | −361.49 | 262.05 | 7.2359 | 2.9599 | 0.4380 |

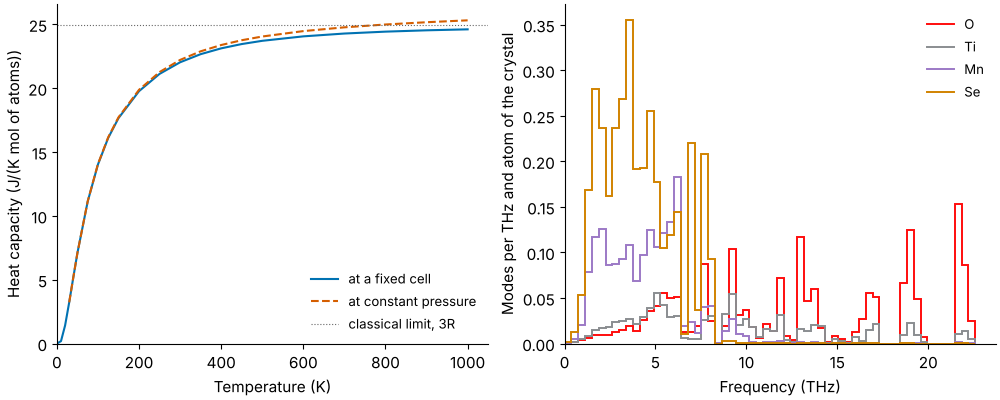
The lattice's heat capacity in S12 (left), and the density of the phonons from which it comes, divided among the elements by their shares of each mode's kinetic energy (right).

#### Stiffness

The cell was strained by ±0.6% in each of the six Voigt directions, with shears as engineering strains, and its atoms were relaxed each time. x, y and z are the Cartesian axes in which the conventional cell's unit vectors are a = (1.000, 0.000, 0.000), b = (0.000, 1.000, 0.000), c = (−0.046, 0.000, 0.999). Stresses are in GPa, and positive in tension.

| Strain | xx | yy | zz | yz | xz | xy | Energy (meV/atom) | Largest shift (Å) |
| --- | --- | --- | --- | --- | --- | --- | --- | --- |
| +xx | 0.463 | 0.204 | 0.174 | 0.000 | 0.032 | 0.000 | 0.176 | 0.017 |
| −xx | −0.469 | −0.209 | −0.179 | 0.000 | −0.033 | 0.000 | 0.171 | 0.017 |
| +yy | 0.217 | 0.488 | 0.255 | 0.000 | 0.034 | 0.000 | 0.179 | 0.014 |
| −yy | −0.208 | −0.498 | −0.259 | 0.000 | −0.030 | 0.000 | 0.178 | 0.015 |
| +zz | 0.186 | 0.256 | 0.711 | 0.000 | −0.015 | 0.000 | 0.259 | 0.013 |
| −zz | −0.173 | −0.258 | −0.732 | 0.000 | 0.021 | 0.000 | 0.261 | 0.014 |
| +yz | 0.004 | 0.000 | −0.001 | 0.223 | 0.002 | −0.010 | 0.080 | 0.006 |
| −yz | 0.005 | 0.000 | −0.001 | −0.223 | 0.002 | 0.010 | 0.080 | 0.006 |
| +xz | 0.046 | 0.034 | −0.017 | 0.000 | 0.108 | 0.000 | 0.041 | 0.008 |
| −xz | −0.026 | −0.030 | 0.020 | 0.000 | −0.103 | 0.000 | 0.040 | 0.008 |
| +xy | 0.005 | 0.001 | 0.001 | −0.010 | 0.001 | 0.075 | 0.027 | 0.010 |
| −xy | 0.005 | 0.001 | 0.001 | 0.010 | 0.001 | −0.075 | 0.027 | 0.010 |

Each column of the stiffness is the difference between two such stresses over 0.012. So C₁₁ = (0.463 − (−0.469))/0.012 = 77.6 GPa. Making the matrix symmetric and giving it the relaxed structure's symmetry changes no entry by more than 0.6 GPa.

| C (GPa) | xx | yy | zz | yz | xz | xy |
| --- | --- | --- | --- | --- | --- | --- |
| xx | 77.6 | 34.9 | 29.7 | 0.0 | 5.7 | 0.0 |
| yy | 34.9 | 82.2 | 42.8 | 0.0 | 5.3 | 0.0 |
| zz | 29.7 | 42.8 | 120.3 | 0.0 | −3.0 | 0.0 |
| yz | 0.0 | 0.0 | 0.0 | 37.1 | 0.0 | −1.7 |
| xz | 5.7 | 5.3 | −3.0 | 0.0 | 17.6 | 0.0 |
| xy | 0.0 | 0.0 | 0.0 | −1.7 | 0.0 | 12.5 |

Its least eigenvalue is 12.4 GPa, so it resists every strain. Its inverse is the compliance S, and one over the sum of S's upper left nine entries is the static bulk modulus under even pressure, 52.1 GPa.

#### Grüneisen parameters

The force constants were calculated again in each of the twelve strained cells. A mode with eigenvector e and angular frequency ω then has γᵢ = −⟨e|∂D/∂εᵢ|e⟩/(2ω²) = −∂ln ω/∂εᵢ, where D is the dynamical matrix, and its volume parameter is the mean of γ along x, y and z. The optical modes at Γ are these. Each tensor is given the relaxed structure's symmetry, since a supercell can have less. Modes within 0.005 THz share their mean. No separate long-range electric term is added to the phonons, so the splitting of longitudinal from transverse optical modes is missing at Γ and rough near it.

| Mode | THz | Mostly | γ xx | γ yy | γ zz | γ volume |
| --- | --- | --- | --- | --- | --- | --- |
| 4 | 1.03 | Se 44% | −1.82 | 0.52 | 1.55 | 0.08 |
| 5 | 1.20 | Se 59% | −1.60 | −1.24 | 1.73 | −0.37 |
| 6 | 1.31 | Se 70% | 0.70 | 2.97 | 4.06 | 2.58 |
| 7 | 1.37 | Se 77% | 1.55 | 1.08 | 0.14 | 0.92 |
| 8 | 1.47 | Se 80% | 0.89 | 1.71 | 1.72 | 1.44 |
| 9 | 1.59 | Se 63% | 0.70 | 3.03 | 4.97 | 2.90 |
| 10 | 1.64 | Se 79% | 0.62 | 2.21 | 5.27 | 2.70 |
| 11 | 1.74 | Se 58% | −0.52 | 1.41 | 3.06 | 1.31 |
| 12 | 1.79 | Se 41% | −0.14 | −0.60 | 0.78 | 0.01 |
| 13 | 1.86 | Se 67% | 0.83 | 2.19 | 0.45 | 1.16 |
| 14 | 1.90 | Mn 52% | 0.21 | −0.83 | 1.52 | 0.30 |
| 15 | 1.96 | Se 69% | 2.20 | 1.35 | 1.48 | 1.67 |
| 16 | 2.05 | Se 66% | 1.56 | 2.85 | 2.56 | 2.32 |
| 17 | 2.12 | Mn 55% | 1.21 | −0.61 | 2.86 | 1.15 |
| 18 | 2.12 | Mn 62% | 1.21 | −0.61 | 2.86 | 1.15 |
| 19 | 2.31 | Mn 63% | 0.72 | −0.28 | 3.34 | 1.26 |
| 20 | 2.35 | Se 52% | 0.81 | 1.04 | 0.96 | 0.94 |
| 21 | 2.38 | Se 61% | 0.31 | 1.94 | 1.50 | 1.25 |
| 22 | 2.61 | Se 48% | 1.51 | 1.59 | 0.52 | 1.21 |
| 23 | 2.61 | Se 80% | 0.93 | 2.27 | 0.66 | 1.29 |
| 24 | 2.74 | Ti 39% | 0.77 | −0.35 | 1.57 | 0.66 |
| 25 | 2.85 | Se 61% | 0.79 | 1.31 | 0.73 | 0.94 |
| 26 | 2.97 | Se 71% | 0.42 | 2.61 | 1.19 | 1.41 |
| 27 | 2.97 | Se 61% | 0.42 | 2.61 | 1.19 | 1.41 |
| 28 | 3.05 | Se 85% | 1.27 | 4.05 | 1.09 | 2.14 |
| 29 | 3.12 | Se 73% | 0.61 | 0.83 | 2.01 | 1.15 |
| 30 | 3.18 | Se 81% | 0.36 | 3.48 | 0.04 | 1.29 |
| 31 | 3.32 | Se 69% | 0.38 | 2.17 | 0.52 | 1.02 |
| 32 | 3.37 | Se 60% | 0.04 | 1.67 | 1.02 | 0.91 |
| 33 | 3.53 | Se 65% | −0.30 | 1.12 | 1.07 | 0.63 |
| 34 | 3.61 | Se 54% | −0.12 | 1.13 | −0.54 | 0.15 |
| 35 | 3.65 | Se 77% | 0.47 | 1.28 | 1.17 | 0.97 |
| 36 | 3.66 | Se 79% | 0.47 | 1.28 | 1.17 | 0.97 |
| 37 | 3.81 | Se 76% | 0.42 | 1.18 | 1.11 | 0.90 |
| 38 | 3.82 | Se 76% | 0.42 | 1.18 | 1.11 | 0.90 |
| 39 | 3.87 | Se 81% | 0.45 | 1.07 | 1.48 | 1.00 |
| 40 | 3.91 | Se 88% | 0.82 | 2.52 | 1.45 | 1.60 |
| 41 | 4.00 | Se 76% | 0.61 | 2.15 | 0.03 | 0.93 |
| 42 | 4.04 | Se 86% | 1.52 | 1.52 | 1.20 | 1.42 |
| 43 | 4.15 | Se 66% | 0.94 | 1.51 | 2.74 | 1.73 |
| 44 | 4.24 | Se 50% | 0.50 | 0.96 | 4.01 | 1.82 |
| 45 | 4.37 | Se 60% | 0.60 | 0.66 | 3.91 | 1.73 |
| 46 | 4.38 | Se 49% | 0.42 | 1.49 | 3.67 | 1.86 |
| 47 | 4.49 | O 51% | −0.53 | 0.28 | −0.94 | −0.40 |
| 48 | 4.57 | Se 59% | 0.44 | 1.45 | 2.11 | 1.34 |
| 49 | 4.59 | Se 40% | 1.36 | 1.57 | 0.64 | 1.19 |
| 50 | 4.71 | Se 52% | 1.07 | 1.50 | 1.25 | 1.27 |
| 51 | 4.85 | Se 75% | 0.71 | 1.87 | 1.13 | 1.24 |
| 52 | 4.85 | Se 60% | 0.73 | 0.83 | 2.65 | 1.41 |
| 53 | 4.87 | Se 71% | 0.55 | 1.01 | 3.37 | 1.64 |
| 54 | 4.93 | Se 73% | 0.69 | 0.99 | 3.26 | 1.64 |
| 55 | 4.95 | Se 69% | 0.45 | 0.70 | 3.03 | 1.39 |
| 56 | 5.07 | Se 47% | 0.89 | 0.97 | 1.10 | 0.99 |
| 57 | 5.22 | Se 33% | 0.09 | 1.60 | −0.11 | 0.53 |
| 58 | 5.24 | Ti 42% | 0.43 | 1.38 | 0.25 | 0.69 |
| 59 | 5.34 | Mn 58% | 1.17 | 1.24 | 1.45 | 1.29 |
| 60 | 5.39 | Ti 36% | 0.68 | 0.97 | −0.43 | 0.41 |
| 61 | 5.39 | Mn 58% | 1.25 | 1.12 | 0.88 | 1.09 |
| 62 | 5.48 | O 43% | 0.24 | 0.85 | −0.03 | 0.35 |
| 63 | 5.75 | Mn 50% | 0.21 | 1.63 | −0.15 | 0.56 |
| 64 | 5.81 | Mn 49% | 0.99 | 1.86 | −0.10 | 0.92 |
| 65 | 5.99 | Mn 55% | 1.32 | 1.75 | 1.10 | 1.39 |
| 66 | 6.02 | Se 53% | 1.28 | 1.28 | 1.02 | 1.19 |
| 67 | 6.05 | Mn 55% | 0.95 | 1.05 | 0.25 | 0.75 |
| 68 | 6.11 | Mn 52% | 1.01 | 1.60 | 0.90 | 1.17 |
| 69 | 6.14 | Se 60% | 1.19 | 1.20 | 1.00 | 1.13 |
| 70 | 6.25 | Mn 52% | 0.83 | 1.40 | 0.16 | 0.80 |
| 71 | 6.27 | O 48% | −0.26 | 1.43 | −0.06 | 0.37 |
| 72 | 6.53 | Se 34% | −0.19 | 1.13 | −0.19 | 0.25 |
| 73 | 6.84 | Se 88% | −0.19 | −0.39 | −0.78 | −0.46 |
| 74 | 6.84 | Se 88% | −0.19 | −0.39 | −0.78 | −0.46 |
| 75 | 7.11 | Se 83% | −0.24 | 0.20 | −0.45 | −0.16 |
| 76 | 7.15 | Se 72% | −0.13 | 0.48 | −0.51 | −0.05 |
| 77 | 7.61 | Se 63% | 0.14 | −0.40 | 0.01 | −0.08 |
| 78 | 7.64 | Se 64% | 0.26 | −0.30 | 0.01 | −0.01 |
| 79 | 7.75 | Mn 32% | 1.20 | 0.88 | 0.47 | 0.85 |
| 80 | 7.85 | O 48% | 0.29 | −0.42 | 0.06 | −0.03 |
| 81 | 7.90 | O 47% | 0.30 | −0.22 | 0.18 | 0.09 |
| 82 | 7.91 | Se 32% | 1.05 | 0.90 | 0.45 | 0.80 |
| 83 | 8.00 | Se 75% | 0.48 | 0.48 | 0.13 | 0.36 |
| 84 | 8.00 | Se 81% | 0.48 | 0.48 | 0.13 | 0.36 |
| 85 | 8.76 | Ti 41% | 1.52 | 0.96 | 1.52 | 1.33 |
| 86 | 8.76 | Ti 51% | 1.52 | 0.96 | 1.52 | 1.33 |
| 87 | 9.34 | O 65% | −0.08 | 0.19 | 0.30 | 0.14 |
| 88 | 9.48 | O 42% | 0.54 | 0.57 | 0.15 | 0.42 |
| 89 | 9.50 | O 72% | −0.04 | 0.14 | 0.45 | 0.19 |
| 90 | 9.60 | O 43% | 0.57 | 0.61 | −0.07 | 0.37 |
| 91 | 11.10 | O 67% | −0.36 | 0.48 | 1.33 | 0.48 |
| 92 | 11.12 | O 65% | −0.37 | 0.53 | 1.30 | 0.49 |
| 93 | 11.79 | O 75% | 0.45 | 0.53 | 3.01 | 1.33 |
| 94 | 11.80 | O 76% | 0.45 | 0.56 | 2.98 | 1.33 |
| 95 | 13.73 | O 88% | 1.14 | 0.70 | 1.62 | 1.15 |
| 96 | 13.76 | O 88% | 1.08 | 0.68 | 1.60 | 1.12 |
| 97 | 14.20 | Ti 64% | 0.45 | 0.23 | 0.56 | 0.41 |
| 98 | 14.22 | Ti 65% | 0.47 | 0.21 | 0.54 | 0.41 |
| 99 | 16.36 | O 97% | 0.25 | 0.44 | 1.54 | 0.74 |
| 100 | 16.42 | O 97% | 0.26 | 0.42 | 1.48 | 0.72 |
| 101 | 19.02 | O 87% | 0.95 | 0.58 | 0.90 | 0.81 |
| 102 | 19.05 | O 78% | −0.07 | 0.42 | 0.80 | 0.38 |
| 103 | 19.35 | O 78% | −0.08 | 0.41 | 0.75 | 0.36 |
| 104 | 19.60 | O 86% | 0.92 | 0.60 | 0.81 | 0.77 |
| 105 | 21.61 | O 95% | 0.10 | 0.51 | 0.39 | 0.33 |
| 106 | 21.70 | O 95% | 0.09 | 0.54 | 0.36 | 0.33 |
| 107 | 21.99 | O 84% | −0.34 | 0.32 | 0.15 | 0.04 |
| 108 | 22.62 | O 82% | −0.31 | 0.25 | 0.08 | 0.01 |

Over the whole mesh, with the branches numbered by frequency at each wave vector:

| Branch | Range (THz) | Mean γ | Its standard deviation | Heat capacity at 300 K (k) | Mostly |
| --- | --- | --- | --- | --- | --- |
| 1 | 0.27 to 1.28 | 0.48 | 0.47 | 0.998 | Se 66% |
| 2 | 0.30 to 1.30 | 0.53 | 0.51 | 0.997 | Se 67% |
| 3 | 0.57 to 1.66 | 0.42 | 0.74 | 0.996 | Se 64% |
| 4 | 0.99 to 1.67 | 0.61 | 0.50 | 0.996 | Se 62% |
| 5 | 1.10 to 1.79 | 0.80 | 0.66 | 0.995 | Se 64% |
| 6 | 1.23 to 1.82 | 0.61 | 0.63 | 0.995 | Se 65% |
| 7 | 1.35 to 1.87 | 1.14 | 0.66 | 0.994 | Se 67% |
| 8 | 1.45 to 1.91 | 1.42 | 0.66 | 0.994 | Se 67% |
| 9 | 1.50 to 1.96 | 1.23 | 0.69 | 0.993 | Se 67% |
| 10 | 1.54 to 1.98 | 1.33 | 0.58 | 0.993 | Se 68% |
| 11 | 1.61 to 2.00 | 1.28 | 0.46 | 0.993 | Se 68% |
| 12 | 1.66 to 2.02 | 1.29 | 0.57 | 0.992 | Se 67% |
| 13 | 1.72 to 2.23 | 1.33 | 0.41 | 0.992 | Se 63% |
| 14 | 1.81 to 2.29 | 1.19 | 0.45 | 0.991 | Se 59% |
| 15 | 1.98 to 2.43 | 1.25 | 0.41 | 0.990 | Se 61% |
| 16 | 2.04 to 2.56 | 1.35 | 0.36 | 0.989 | Se 58% |
| 17 | 2.11 to 2.60 | 1.15 | 0.39 | 0.988 | Se 56% |
| 18 | 2.15 to 2.66 | 1.23 | 0.33 | 0.988 | Se 58% |
| 19 | 2.20 to 2.73 | 1.03 | 0.22 | 0.986 | Se 59% |
| 20 | 2.25 to 2.77 | 1.04 | 0.27 | 0.986 | Se 62% |
| 21 | 2.36 to 2.85 | 1.08 | 0.27 | 0.985 | Se 63% |
| 22 | 2.47 to 2.92 | 0.97 | 0.27 | 0.984 | Se 65% |
| 23 | 2.64 to 3.03 | 1.09 | 0.32 | 0.983 | Se 66% |
| 24 | 2.71 to 3.10 | 1.03 | 0.29 | 0.982 | Se 67% |
| 25 | 2.84 to 3.18 | 1.12 | 0.32 | 0.981 | Se 62% |
| 26 | 2.89 to 3.25 | 1.08 | 0.30 | 0.980 | Se 62% |
| 27 | 2.94 to 3.32 | 1.03 | 0.32 | 0.979 | Se 63% |
| 28 | 2.95 to 3.37 | 0.93 | 0.32 | 0.978 | Se 66% |
| 29 | 3.13 to 3.47 | 0.87 | 0.29 | 0.977 | Se 72% |
| 30 | 3.16 to 3.49 | 0.89 | 0.29 | 0.977 | Se 71% |
| 31 | 3.26 to 3.55 | 0.93 | 0.31 | 0.975 | Se 70% |
| 32 | 3.33 to 3.59 | 1.01 | 0.30 | 0.975 | Se 70% |
| 33 | 3.44 to 3.65 | 0.94 | 0.24 | 0.974 | Se 68% |
| 34 | 3.49 to 3.66 | 0.98 | 0.24 | 0.973 | Se 70% |
| 35 | 3.55 to 3.76 | 1.05 | 0.25 | 0.972 | Se 68% |
| 36 | 3.56 to 3.79 | 1.05 | 0.19 | 0.972 | Se 68% |
| 37 | 3.66 to 3.84 | 1.12 | 0.19 | 0.971 | Se 68% |
| 38 | 3.72 to 3.91 | 1.09 | 0.23 | 0.970 | Se 68% |
| 39 | 3.84 to 4.09 | 1.05 | 0.22 | 0.967 | Se 65% |
| 40 | 3.89 to 4.12 | 1.12 | 0.25 | 0.967 | Se 65% |
| 41 | 3.96 to 4.23 | 1.09 | 0.22 | 0.965 | Se 62% |
| 42 | 4.05 to 4.30 | 1.06 | 0.26 | 0.963 | Se 60% |
| 43 | 4.17 to 4.47 | 1.02 | 0.24 | 0.962 | Se 55% |
| 44 | 4.23 to 4.55 | 1.05 | 0.28 | 0.960 | Se 55% |
| 45 | 4.32 to 4.55 | 1.16 | 0.22 | 0.959 | Se 56% |
| 46 | 4.38 to 4.60 | 1.10 | 0.17 | 0.958 | Se 55% |
| 47 | 4.43 to 4.64 | 1.05 | 0.25 | 0.957 | Se 53% |
| 48 | 4.49 to 4.69 | 1.10 | 0.16 | 0.956 | Se 55% |
| 49 | 4.60 to 4.78 | 1.11 | 0.16 | 0.954 | Se 57% |
| 50 | 4.68 to 4.85 | 1.10 | 0.16 | 0.953 | Se 56% |
| 51 | 4.77 to 4.97 | 1.09 | 0.19 | 0.952 | Se 56% |
| 52 | 4.81 to 5.00 | 1.10 | 0.23 | 0.951 | Se 57% |
| 53 | 4.88 to 5.09 | 1.00 | 0.39 | 0.949 | Se 50% |
| 54 | 4.91 to 5.12 | 0.97 | 0.38 | 0.948 | Se 49% |
| 55 | 4.95 to 5.26 | 0.93 | 0.32 | 0.947 | Se 48% |
| 56 | 4.98 to 5.35 | 0.93 | 0.25 | 0.945 | Se 47% |
| 57 | 5.12 to 5.48 | 0.81 | 0.16 | 0.943 | Se 38% |
| 58 | 5.17 to 5.51 | 0.84 | 0.20 | 0.942 | Se 35% |
| 59 | 5.29 to 5.63 | 0.90 | 0.19 | 0.940 | Mn 42% |
| 60 | 5.31 to 5.67 | 0.74 | 0.19 | 0.939 | Mn 37% |
| 61 | 5.42 to 5.82 | 0.65 | 0.20 | 0.936 | Mn 37% |
| 62 | 5.45 to 5.86 | 0.65 | 0.22 | 0.935 | Mn 33% |
| 63 | 5.61 to 5.97 | 0.68 | 0.18 | 0.932 | Mn 38% |
| 64 | 5.71 to 5.99 | 0.88 | 0.24 | 0.930 | Mn 39% |
| 65 | 5.84 to 6.01 | 1.04 | 0.23 | 0.928 | Mn 45% |
| 66 | 5.95 to 6.08 | 1.07 | 0.20 | 0.926 | Se 45% |
| 67 | 6.00 to 6.10 | 1.02 | 0.17 | 0.925 | Mn 45% |
| 68 | 6.06 to 6.17 | 1.05 | 0.19 | 0.924 | Mn 48% |
| 69 | 6.09 to 6.24 | 0.93 | 0.22 | 0.923 | Mn 44% |
| 70 | 6.12 to 6.29 | 0.72 | 0.24 | 0.922 | Mn 43% |
| 71 | 6.19 to 6.53 | 0.59 | 0.18 | 0.919 | Mn 44% |
| 72 | 6.31 to 6.69 | 0.59 | 0.20 | 0.916 | Mn 42% |
| 73 | 6.80 to 7.08 | −0.39 | 0.10 | 0.904 | Se 83% |
| 74 | 6.81 to 7.10 | −0.36 | 0.07 | 0.903 | Se 85% |
| 75 | 7.03 to 7.15 | −0.30 | 0.08 | 0.899 | Se 85% |
| 76 | 7.08 to 7.22 | −0.26 | 0.09 | 0.898 | Se 84% |
| 77 | 7.39 to 7.66 | 0.13 | 0.14 | 0.887 | O 41% |
| 78 | 7.49 to 7.72 | 0.17 | 0.12 | 0.885 | O 40% |
| 79 | 7.60 to 7.84 | 0.24 | 0.23 | 0.881 | Se 57% |
| 80 | 7.66 to 7.88 | 0.21 | 0.16 | 0.880 | Se 57% |
| 81 | 7.81 to 7.94 | 0.21 | 0.14 | 0.878 | Se 69% |
| 82 | 7.83 to 7.97 | 0.28 | 0.16 | 0.877 | Se 72% |
| 83 | 7.89 to 8.09 | 0.50 | 0.19 | 0.874 | Se 53% |
| 84 | 7.94 to 8.25 | 0.63 | 0.20 | 0.872 | Se 37% |
| 85 | 8.66 to 9.32 | 0.82 | 0.38 | 0.845 | O 40% |
| 86 | 8.70 to 9.37 | 0.75 | 0.34 | 0.842 | O 41% |
| 87 | 9.17 to 9.45 | 0.38 | 0.30 | 0.833 | O 56% |
| 88 | 9.25 to 9.49 | 0.37 | 0.33 | 0.832 | O 58% |
| 89 | 9.55 to 10.56 | 0.43 | 0.08 | 0.811 | O 49% |
| 90 | 9.64 to 10.64 | 0.42 | 0.08 | 0.808 | O 48% |
| 91 | 10.88 to 11.85 | 0.95 | 0.28 | 0.761 | O 58% |
| 92 | 10.94 to 11.90 | 0.92 | 0.27 | 0.759 | O 58% |
| 93 | 11.78 to 13.22 | 0.91 | 0.24 | 0.720 | O 79% |
| 94 | 11.80 to 13.41 | 0.92 | 0.26 | 0.716 | O 80% |
| 95 | 13.00 to 13.75 | 1.04 | 0.19 | 0.692 | O 84% |
| 96 | 13.00 to 13.79 | 1.03 | 0.19 | 0.691 | O 84% |
| 97 | 13.86 to 16.71 | 0.64 | 0.16 | 0.636 | O 57% |
| 98 | 13.86 to 16.82 | 0.59 | 0.11 | 0.630 | O 56% |
| 99 | 16.38 to 17.15 | 0.68 | 0.03 | 0.565 | O 78% |
| 100 | 16.41 to 17.18 | 0.67 | 0.03 | 0.564 | O 78% |
| 101 | 18.71 to 19.19 | 0.68 | 0.11 | 0.491 | O 86% |
| 102 | 18.73 to 19.25 | 0.55 | 0.11 | 0.489 | O 84% |
| 103 | 18.75 to 19.50 | 0.58 | 0.12 | 0.485 | O 84% |
| 104 | 18.76 to 19.84 | 0.52 | 0.12 | 0.481 | O 83% |
| 105 | 21.60 to 21.75 | 0.26 | 0.05 | 0.400 | O 94% |
| 106 | 21.67 to 21.79 | 0.25 | 0.06 | 0.398 | O 93% |
| 107 | 21.77 to 22.29 | 0.08 | 0.04 | 0.391 | O 86% |
| 108 | 21.80 to 22.58 | 0.06 | 0.04 | 0.386 | O 85% |

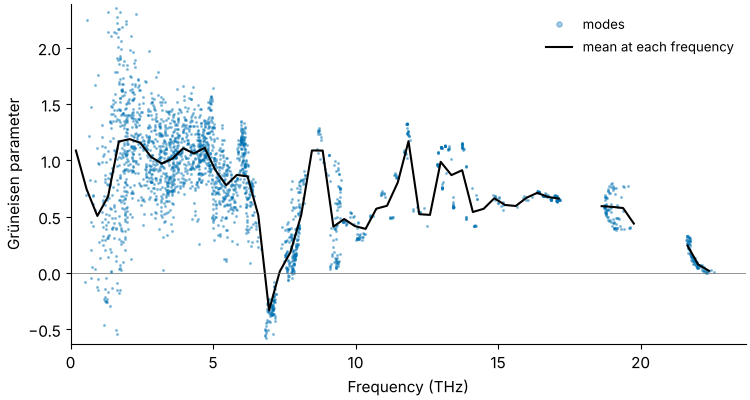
The volume Grüneisen parameters of 2,500 modes of S12 picked at random from the mesh, of which 14 lie outside the plot. A positive one softens as the crystal swells. Modes with a negative one hold 5.3% of the heat capacity at 300 K.

#### Expansion to first order

Warming at a fixed cell builds up a thermal pressure, positive in compression, whose slope with temperature is Σ c·γᵢ/V over the modes, where c is a mode's heat capacity. Letting the cell yield turns that into α = S·Σ c·γ/V. At 300 K, Cv = 2.6497 k per atom and V = 19.104 Å³ per atom, so Cv/V = 1.9149 MPa/K.

| Direction | γ, weighted by heat capacity | Thermal pressure's slope (MPa/K) | α (10⁻⁶/K) |
| --- | --- | --- | --- |
| xx | 0.542 | 1.039 | 4.26 |
| yy | 0.850 | 1.627 | 12.96 |
| zz | 1.107 | 2.120 | 11.57 |
| yz | 0.000 | 0.000 | 0.00 |
| xz | −0.111 | −0.213 | −15.43 |
| xy | 0.000 | 0.000 | 0.00 |

The first three add up to a volume coefficient of 28.8×10⁻⁶/K, and the shears are engineering strains. The tensor's principal values are −0.6, 13.0, 16.5×10⁻⁶/K. Zero-point motion alone swells the static cell by 0.40% in volume. The heat capacity at constant pressure adds T·V·α·C·α, which is 0.0221 k per atom at 300 K.

| T (K) | γ = αBV/Cv | α along a (10⁻⁶/K) | along b | along c | α volume | Volume over the static one (%) | Cp (J/(K mol of atoms)) |
| --- | --- | --- | --- | --- | --- | --- | --- |
| 30 | 0.931 | 0.48 | 1.52 | 3.35 | 5.02 | 0.401 | 3.231 |
| 40 | 0.942 | 0.79 | 2.92 | 4.89 | 8.15 | 0.408 | 5.189 |
| 50 | 0.936 | 1.12 | 4.39 | 6.10 | 11.08 | 0.417 | 7.099 |
| 75 | 0.901 | 1.93 | 7.47 | 7.98 | 16.73 | 0.453 | 11.141 |
| 100 | 0.870 | 2.59 | 9.44 | 9.04 | 20.37 | 0.499 | 14.062 |
| 125 | 0.847 | 3.08 | 10.63 | 9.78 | 22.78 | 0.554 | 16.162 |
| 150 | 0.831 | 3.44 | 11.38 | 10.37 | 24.47 | 0.613 | 17.724 |
| 200 | 0.808 | 3.89 | 12.23 | 11.25 | 26.66 | 0.741 | 19.876 |
| 250 | 0.793 | 4.13 | 12.68 | 11.85 | 27.96 | 0.878 | 21.266 |
| 300 | 0.783 | 4.26 | 12.96 | 12.27 | 28.79 | 1.020 | 22.215 |
| 350 | 0.776 | 4.33 | 13.15 | 12.56 | 29.35 | 1.165 | 22.888 |
| 400 | 0.771 | 4.38 | 13.28 | 12.77 | 29.75 | 1.313 | 23.383 |
| 450 | 0.767 | 4.41 | 13.37 | 12.93 | 30.03 | 1.463 | 23.757 |
| 500 | 0.764 | 4.43 | 13.44 | 13.05 | 30.24 | 1.613 | 24.048 |
| 600 | 0.760 | 4.45 | 13.54 | 13.21 | 30.53 | 1.917 | 24.472 |
| 700 | 0.758 | 4.46 | 13.60 | 13.31 | 30.70 | 2.223 | 24.768 |
| 800 | 0.756 | 4.47 | 13.64 | 13.37 | 30.82 | 2.531 | 24.990 |
| 900 | 0.755 | 4.48 | 13.67 | 13.42 | 30.90 | 2.840 | 25.167 |
| 1000 | 0.754 | 4.48 | 13.69 | 13.46 | 30.96 | 3.149 | 25.316 |

Under 30 K the mesh is too coarse for the few modes that count.

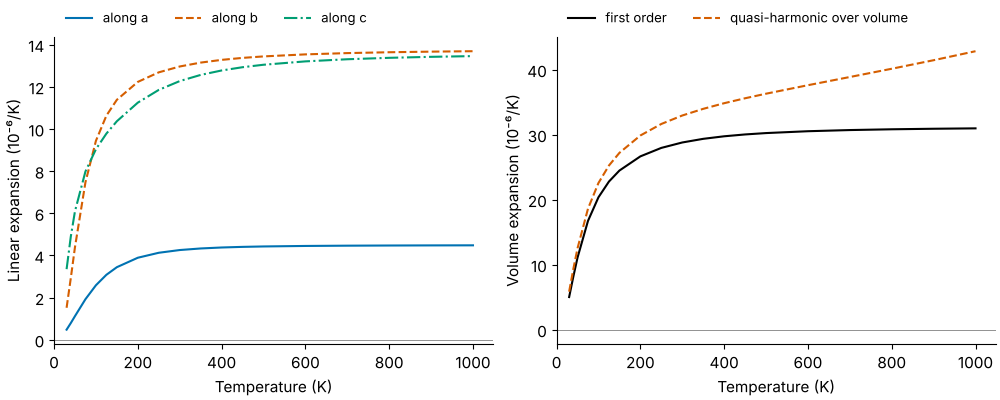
The coefficients of thermal expansion of S12, along the conventional cell's axes to first order (left) and of its volume (right). The quasi-harmonic curve ends where its least free energy leaves the volumes in the fit, or at 1,000 K.

#### The quasi-harmonic approximation over volume

At each of these volumes the cell's shape and the atoms were relaxed in the static potential, and the phonons were calculated again. Energies are in meV per atom, the static one being measured from the static minimum.

| Change (%) | Volume (Å³/atom) | Static energy | Static pressure (GPa) | Lowest mode (THz) | Mean (THz) | Phonons' free energy at 0 K | 300 K | 600 K | 900 K | In the fit |
| --- | --- | --- | --- | --- | --- | --- | --- | --- | --- | --- |
| −3.5 | 18.436 | 4.05 | 2.024 | 0.28 | 6.823 | 42.33 | −7.85 | −131.89 | −294.68 | no |
| −2.0 | 18.722 | 1.28 | 1.093 | 0.27 | 6.758 | 41.92 | −8.84 | −133.73 | −297.41 | no |
| −1.0 | 18.913 | 0.32 | 0.532 | 0.27 | 6.714 | 41.65 | −9.55 | −135.06 | −299.37 | no |
| 0.0 | 19.104 | 0.00 | −0.002 | 0.27 | 6.681 | 41.44 | −9.96 | −135.81 | −300.48 | yes |
| 1.0 | 19.295 | 0.31 | −0.507 | 0.27 | 6.636 | 41.16 | −10.80 | −137.41 | −302.86 | yes |
| 2.0 | 19.486 | 1.19 | −0.965 | 0.26 | 6.598 | 40.93 | −11.44 | −138.62 | −304.65 | yes |
| 3.5 | 19.773 | 3.49 | −1.590 | 0.26 | 6.544 | 40.60 | −12.40 | −140.44 | −307.35 | yes |
| 5.0 | 20.059 | 6.84 | −2.142 | 0.25 | 6.494 | 40.29 | −13.35 | −142.26 | −310.07 | yes |
| 7.0 | 20.442 | 12.72 | −2.767 | 0.24 | 6.432 | 39.90 | −14.63 | −144.73 | −313.74 | yes |
| 9.5 | 20.919 | 21.85 | −3.279 | 0.19 | 6.374 | 39.54 | −16.23 | −147.88 | −318.45 | yes |

Modes that are imaginary or under 0.1 THz are left out of the sums, and take their entropy with them. So the fit uses the longest run of volumes round the static one in which a real lowest mode keeps a third of its frequency, the share that is left out changes by under 0.05%, the cell relaxed, and the results lie on smooth curves.

The static energy is fitted by a third-order Birch–Murnaghan curve, which gives the calculated pressures within 0.08 GPa, and the phonons' free energy by a parabola, which misses it at 300 K by at most 0.078 meV per atom. Their sum F is least at the equilibrium volume. There B = V·∂²F/∂V², α = (∂s/∂V)/B with s the entropy, and Cp = Cv + T·V·B·α².

| T (K) | Volume (Å³/atom) | B (GPa) | α volume (10⁻⁶/K) | The same to first order | Cp (J/(K mol of atoms)) |
| --- | --- | --- | --- | --- | --- |
| 0 | 19.1873 | 52.9 | 0.0 | 0.0 | 0.000 |
| 50 | 19.1919 | 52.7 | 12.5 | 11.1 | 7.151 |
| 75 | 19.1996 | 52.4 | 18.6 | 16.7 | 11.190 |
| 100 | 19.2095 | 52.2 | 22.6 | 20.4 | 14.105 |
| 125 | 19.2209 | 51.9 | 25.2 | 22.8 | 16.201 |
| 150 | 19.2336 | 51.6 | 27.2 | 24.5 | 17.760 |
| 200 | 19.2613 | 50.9 | 29.9 | 26.7 | 19.909 |
| 250 | 19.2908 | 50.3 | 31.6 | 28.0 | 21.299 |
| 300 | 19.3221 | 49.6 | 32.9 | 28.8 | 22.248 |
| 350 | 19.3543 | 49.0 | 34.0 | 29.4 | 22.922 |
| 400 | 19.3879 | 48.3 | 34.8 | 29.7 | 23.419 |
| 450 | 19.4219 | 47.6 | 35.6 | 30.0 | 23.797 |
| 500 | 19.4568 | 47.0 | 36.3 | 30.2 | 24.094 |
| 600 | 19.5290 | 45.6 | 37.6 | 30.5 | 24.533 |
| 700 | 19.6038 | 44.3 | 38.9 | 30.7 | 24.850 |
| 800 | 19.6814 | 42.9 | 40.1 | 30.8 | 25.099 |
| 900 | 19.7617 | 41.6 | 41.4 | 30.9 | 25.311 |
| 1000 | 19.8452 | 40.2 | 42.8 | 31.0 | 25.502 |

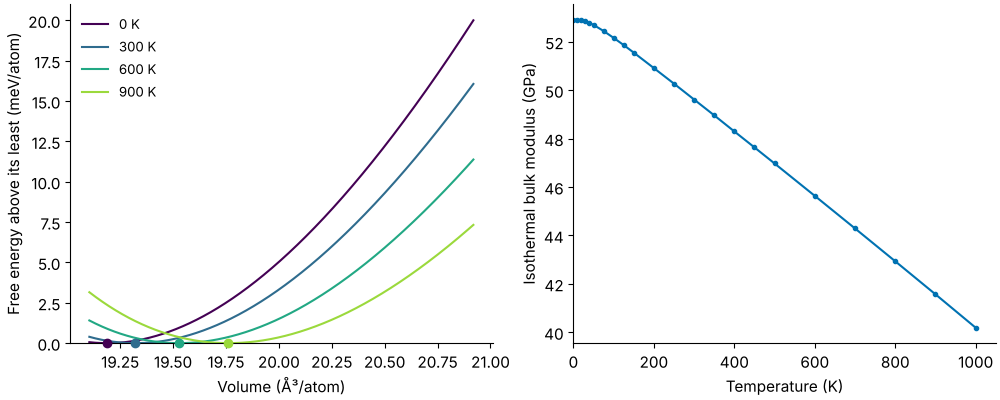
The fitted quasi-harmonic free energy of S12 against volume, each curve measured from its own lowest value, with a dot on each minimum that lies inside the range (left). The bulk modulus is the curvature at the minimum (right).

#### Error bars

The first-order calculation was repeated with a supercell of 792 atoms, a mesh of 10×6×4 and strains of ±1.0%. Its lowest mode is 0.29 THz. At 300 K the two runs give the following.

| Run | α along a (10⁻⁶/K) | along b | along c | α volume | γ = αBV/Cv | Static B (GPa) | Cp (J/(K mol of atoms)) | Entropy (J/(K mol of atoms)) |
| --- | --- | --- | --- | --- | --- | --- | --- | --- |
| Main | 4.26 | 12.96 | 12.27 | 28.79 | 0.78 | 52.09 | 22.22 | 31.62 |
| Repeated | 6.04 | 9.79 | 13.10 | 28.37 | 0.77 | 51.68 | 22.20 | 31.63 |

The fit over volume was repeated without an outer volume.

| Fit | B (GPa) | α volume (10⁻⁶/K) |
| --- | --- | --- |
| All volumes | 49.61 | 32.94 |
| Without the largest | 49.30 | 34.33 |

| Value | Source | Arithmetic | Change |
| --- | --- | --- | --- |
| Volume expansion, first order (10⁻⁶/K) | supercell, mesh and strain | 28.37 − 28.79 | −0.42 |
| Volume expansion, first order (10⁻⁶/K) | the two theories | 32.94 − 28.79 | 4.15 |
| Volume expansion, quasi-harmonic over volume (10⁻⁶/K) | the two theories | 28.79 − 32.94 | −4.15 |
| Volume expansion, quasi-harmonic over volume (10⁻⁶/K) | the fit's range | 34.33 − 32.94 | 1.39 |
| Grüneisen parameter, αBV/Cv | supercell, mesh and strain | 0.77 − 0.78 | −0.01 |
| Grüneisen parameter, αBV/Cv | the two theories | 4.15 × 0.0272, which is BV/Cv in 10⁶ K | 0.11 |
| Cp (J/(K mol of atoms)) | supercell, mesh and strain | 22.20 − 22.22 | −0.02 |
| Cp (J/(K mol of atoms)) | the expansion's bar | 2 × 4.17/30.03 × 0.18, which is Cp − Cv; 30.03 is the sum of the principal expansions without their signs | 0.05 |
| Vibrational entropy (J/(K mol of atoms)) | supercell, mesh and strain | 31.63 − 31.62 | 0.01 |
| Static bulk modulus (GPa) | supercell, mesh and strain | 51.68 − 52.09 | −0.41 |
| Bulk modulus, quasi-harmonic over volume (GPa) | the fit's range | 49.30 − 49.61 | −0.31 |

A value's bar is the root of the sum of the squares of its changes, and at least one in the last place that is printed.

### The polymorph's values

| At 300 K | Value | Error bar | The bar covers |
| --- | --- | --- | --- |
| Volume expansion, first order (10⁻⁶/K) | 28.8 | ±4.2 | supercell, mesh and strain; the two theories |
| Volume expansion, quasi-harmonic over volume (10⁻⁶/K) | 32.9 | ±4.4 | the two theories; the fit's range |
| Grüneisen parameter, αBV/Cv | 0.78 | ±0.11 | supercell, mesh and strain; the two theories |
| Cp (J/(K mol of atoms)) | 22.22 | ±0.05 | supercell, mesh and strain; the expansion's bar |
| Vibrational entropy (J/(K mol of atoms)) | 31.62 | ±0.01 | supercell, mesh and strain |
| Static bulk modulus (GPa) | 52.1 | ±0.4 | supercell, mesh and strain |
| Bulk modulus, quasi-harmonic over volume (GPa) | 49.6 | ±0.3 | the fit's range |
| Cp (J/(g K)) | 0.395 | ±0.001 | supercell, mesh and strain; the expansion's bar |
| Debye temperature of the hot limit, from the mean square frequency (K) | 525 | not calculated | nothing |

The linear expansion of S12 at 300 K, to first order and in 10⁻⁶/K, is:

| Run | Along a | Along b | Along c | Least principal value | Middle | Greatest |
| --- | --- | --- | --- | --- | --- | --- |
| Main | 4.3 | 13.0 | 12.3 | −0.6 | 13.0 | 16.5 |
| Repeated with other settings | 6.0 | 9.8 | 13.1 | 2.3 | 9.8 | 16.3 |

As a test, six supercells were drawn from the harmonic phonons' own distribution of displacements, with zero-point motion. This is the rms force that the harmonic constants miss in them, as a share of the whole, at the first of 100, 300 and 600 K where it passes 40%. The test's supercell is smaller than the phonons', and has harmonic constants of its own. A large share need not shift an element's mean frequency much.

| T (K) | All atoms of S12 | O | Ti | Mn | Se |
| --- | --- | --- | --- | --- | --- |
| 600 | 36% | 33% | 34% | 44% | 37% |

No bar covers anharmonicity beyond the quasi-harmonic level or the functional's error. The potential has no spins, so magnetic order, its heat capacity and its coupling to the lattice are left out. For Mn in S12 44% of the rms force isn't harmonic at 600 K, so that element's motion is rough from there. No separate long-range electric term is added to the phonons, so the splitting of longitudinal from transverse optical modes is missing at Γ and rough near it. Values above room temperature assume that the phase survives.

The route over volume fits a parabola to the phonons' free energy and entropy. On the same volumes, other polynomials give:

| T (K) | Fit | Volume expansion (10⁻⁶/K) | Bulk modulus (GPa) |
| --- | --- | --- | --- |
| 300 | Parabola, as above | 32.9 | 49.6 |
| 300 | Cubic | 33.1 | 52.5 |
| 300 | Quartic | 30.6 | 57.0 |

So these quasi-harmonic values hang on the fit's order, which no bar covers. The higher orders also follow the noise more, so they don't replace the parabola's.

## Thermal conductivity of the lattice of polymorph S12

The phonons here are calculated in the learned interatomic potential that was used for the structure search.

Phonons carry heat in two ways. Each mode travels as a particle until it is scattered, which gives κ = Σ c·v·v·τ/V from its heat capacity c, group velocity v and lifetime τ. Where branches lie closer together than their widths, heat also passes between them like a wave. That second part, the coherence, comes from the terms of the Green–Kubo formula that join two different branches at one wave vector, each weighted by a Lorentzian of their difference in frequency with the sum of their widths. It is negligible in simple crystals, but its share grows with temperature, and it can dominate in large or soft cells. Both need the modes' widths, and so the cubic part of the energy.

### Polymorph S12

The structure (36 atoms in the primitive cell) is at rest in the potential, and its harmonic constants come from a supercell of 2088 atoms.

#### How anharmonic it is

Six supercells were drawn at each temperature from the harmonic phonons' own distribution of displacements, with zero-point motion and without modes under 0.3 THz. The measure is the rms of the force that the harmonic constants miss, over the rms of the whole force. The test's supercell is smaller than the phonons', and has harmonic constants of its own. Perturbation theory is taken here to be rough where that passes 0.4.

| T (K) | All atoms | O | Ti | Mn | Se |
| --- | --- | --- | --- | --- | --- |
| 100 | 0.215 | 0.209 | 0.243 | 0.211 | 0.175 |
| 300 | 0.264 | 0.245 | 0.276 | 0.314 | 0.255 |
| 600 | 0.361 | 0.327 | 0.344 | 0.441 | 0.369 |

#### Third-order force constants

Each atom of the primitive cell was moved by ±0.03 Å along each axis, together with each atom within 5.76 Å of it, in a supercell of 144 atoms. That took 55,296 supercells. From the force F on a third atom, Φ = −[F(+,+) − F(+,−) − F(−,+) + F(−,−)]/(4h²), where h is the step. The constants were kept for the 32,424 ordered sets of three atoms, the first in the primitive cell, that all lie within that range of one another. They should not depend on the order of the three, and averaging over the orders changed them by 0.75%. They should also sum to zero over any one atom, since moving the whole crystal costs nothing. The cut-off breaks that rule slightly, and restoring it changed them by 1.34%.

#### Widths

A mode decays into two others, or merges with one, at a rate given by the golden rule, and its width is that rate over 2π. The sum runs over a mesh of 135 wave vectors, of which 46 are distinct, with tetrahedra for the conservation of energy. Natural isotopes add a width that doesn't depend on temperature. Widths here are full widths in THz, and a lifetime is τ = 1/(2π × width). These are the optical modes at Γ. The rule fails for a mode that is wider than its frequency, and overstates the isotopes' width in a flat branch. No separate long-range electric term is added to the phonons, so the splitting of longitudinal from transverse optical modes is missing at Γ and rough near it.

| Mode | THz | Width at 100 K | 300 K | 600 K | From isotopes | Lifetime at 300 K (ps) |
| --- | --- | --- | --- | --- | --- | --- |
| 4 | 1.03 | 0.0072 | 0.0259 | 0.0527 | 0.0000 | 6.14 |
| 5 | 1.20 | 0.0085 | 0.0301 | 0.0613 | 0.0002 | 5.25 |
| 6 | 1.31 | 0.0091 | 0.0315 | 0.0639 | 0.0001 | 5.04 |
| 7 | 1.37 | 0.0053 | 0.0205 | 0.0423 | 0.0002 | 7.70 |
| 8 | 1.47 | 0.0069 | 0.0245 | 0.0499 | 0.0002 | 6.42 |
| 9 | 1.59 | 0.0110 | 0.0393 | 0.0801 | 0.0005 | 4.00 |
| 10 | 1.64 | 0.0123 | 0.0431 | 0.0875 | 0.0009 | 3.62 |
| 11 | 1.74 | 0.0174 | 0.0618 | 0.1259 | 0.0008 | 2.54 |
| 12 | 1.79 | 0.0111 | 0.0425 | 0.0876 | 0.0003 | 3.72 |
| 13 | 1.86 | 0.0123 | 0.0437 | 0.0889 | 0.0004 | 3.61 |
| 14 | 1.90 | 0.0127 | 0.0470 | 0.0965 | 0.0002 | 3.37 |
| 15 | 1.96 | 0.0194 | 0.0703 | 0.1436 | 0.0009 | 2.24 |
| 16 | 2.05 | 0.0184 | 0.0641 | 0.1303 | 0.0003 | 2.47 |
| 17 | 2.12 | 0.0291 | 0.1028 | 0.2093 | 0.0003 | 1.54 |
| 18 | 2.12 | 0.0224 | 0.0803 | 0.1636 | 0.0002 | 1.98 |
| 19 | 2.31 | 0.0294 | 0.1079 | 0.2203 | 0.0002 | 1.47 |
| 20 | 2.35 | 0.0257 | 0.0894 | 0.1817 | 0.0003 | 1.77 |
| 21 | 2.38 | 0.0158 | 0.0577 | 0.1185 | 0.0004 | 2.74 |
| 22 | 2.61 | 0.0206 | 0.0747 | 0.1528 | 0.0004 | 2.12 |
| 23 | 2.61 | 0.0214 | 0.0744 | 0.1516 | 0.0008 | 2.12 |
| 24 | 2.74 | 0.0280 | 0.1010 | 0.2078 | 0.0004 | 1.57 |
| 25 | 2.85 | 0.0196 | 0.0700 | 0.1439 | 0.0012 | 2.24 |
| 26 | 2.97 | 0.0253 | 0.0864 | 0.1769 | 0.0017 | 1.81 |
| 27 | 2.97 | 0.0264 | 0.0928 | 0.1913 | 0.0014 | 1.69 |
| 28 | 3.05 | 0.0372 | 0.1218 | 0.2475 | 0.0013 | 1.29 |
| 29 | 3.12 | 0.0302 | 0.1024 | 0.2084 | 0.0014 | 1.53 |
| 30 | 3.18 | 0.0284 | 0.0939 | 0.1900 | 0.0026 | 1.65 |
| 31 | 3.32 | 0.0280 | 0.0951 | 0.1935 | 0.0012 | 1.65 |
| 32 | 3.37 | 0.0315 | 0.1012 | 0.2043 | 0.0020 | 1.54 |
| 33 | 3.53 | 0.0401 | 0.1397 | 0.2863 | 0.0035 | 1.11 |
| 34 | 3.61 | 0.0270 | 0.0977 | 0.2007 | 0.0019 | 1.60 |
| 35 | 3.65 | 0.0324 | 0.1053 | 0.2130 | 0.0039 | 1.46 |
| 36 | 3.66 | 0.0369 | 0.1189 | 0.2403 | 0.0034 | 1.30 |
| 37 | 3.81 | 0.0258 | 0.0899 | 0.1846 | 0.0021 | 1.73 |
| 38 | 3.82 | 0.0385 | 0.1327 | 0.2719 | 0.0012 | 1.19 |
| 39 | 3.87 | 0.0318 | 0.1048 | 0.2127 | 0.0012 | 1.50 |
| 40 | 3.91 | 0.0510 | 0.1689 | 0.3445 | 0.0038 | 0.921 |
| 41 | 4.00 | 0.0309 | 0.1016 | 0.2058 | 0.0027 | 1.53 |
| 42 | 4.04 | 0.0431 | 0.1433 | 0.2926 | 0.0041 | 1.08 |
| 43 | 4.15 | 0.0483 | 0.1619 | 0.3321 | 0.0022 | 0.970 |
| 44 | 4.24 | 0.0655 | 0.2010 | 0.4041 | 0.0015 | 0.786 |
| 45 | 4.37 | 0.0602 | 0.1867 | 0.3763 | 0.0017 | 0.845 |
| 46 | 4.38 | 0.0710 | 0.2098 | 0.4198 | 0.0013 | 0.754 |
| 47 | 4.49 | 0.0340 | 0.1215 | 0.2503 | 0.0017 | 1.29 |
| 48 | 4.57 | 0.0411 | 0.1284 | 0.2599 | 0.0041 | 1.20 |
| 49 | 4.59 | 0.0411 | 0.1441 | 0.2993 | 0.0021 | 1.09 |
| 50 | 4.71 | 0.0354 | 0.1107 | 0.2233 | 0.0028 | 1.40 |
| 51 | 4.85 | 0.0439 | 0.1371 | 0.2782 | 0.0067 | 1.11 |
| 52 | 4.85 | 0.0589 | 0.1737 | 0.3480 | 0.0063 | 0.884 |
| 53 | 4.87 | 0.0674 | 0.1971 | 0.3945 | 0.0081 | 0.775 |
| 54 | 4.93 | 0.0660 | 0.1932 | 0.3880 | 0.0083 | 0.790 |
| 55 | 4.95 | 0.0674 | 0.1983 | 0.3998 | 0.0064 | 0.777 |
| 56 | 5.07 | 0.0464 | 0.1500 | 0.3069 | 0.0031 | 1.04 |
| 57 | 5.22 | 0.0548 | 0.1833 | 0.3805 | 0.0021 | 0.858 |
| 58 | 5.24 | 0.0543 | 0.1910 | 0.4053 | 0.0036 | 0.818 |
| 59 | 5.34 | 0.0415 | 0.1213 | 0.2433 | 0.0018 | 1.29 |
| 60 | 5.39 | 0.0632 | 0.2034 | 0.4183 | 0.0023 | 0.774 |
| 61 | 5.39 | 0.0357 | 0.1094 | 0.2220 | 0.0022 | 1.43 |
| 62 | 5.48 | 0.0534 | 0.1669 | 0.3399 | 0.0030 | 0.937 |
| 63 | 5.75 | 0.0471 | 0.1598 | 0.3326 | 0.0009 | 0.991 |
| 64 | 5.81 | 0.0542 | 0.1724 | 0.3532 | 0.0014 | 0.915 |
| 65 | 5.99 | 0.0359 | 0.1042 | 0.2089 | 0.0278 | 1.21 |
| 66 | 6.02 | 0.0565 | 0.1583 | 0.3153 | 0.0095 | 0.948 |
| 67 | 6.05 | 0.0534 | 0.1605 | 0.3226 | 0.0082 | 0.944 |
| 68 | 6.11 | 0.0368 | 0.1132 | 0.2285 | 0.0202 | 1.19 |
| 69 | 6.14 | 0.0583 | 0.1630 | 0.3242 | 0.0195 | 0.872 |
| 70 | 6.25 | 0.0439 | 0.1396 | 0.2829 | 0.0007 | 1.13 |
| 71 | 6.27 | 0.0388 | 0.1212 | 0.2464 | 0.0006 | 1.31 |
| 72 | 6.53 | 0.0406 | 0.1250 | 0.2529 | 0.0006 | 1.27 |
| 73 | 6.84 | 0.0475 | 0.1289 | 0.2560 | 0.0213 | 1.06 |
| 74 | 6.84 | 0.0488 | 0.1320 | 0.2617 | 0.0211 | 1.04 |
| 75 | 7.11 | 0.0527 | 0.1402 | 0.2777 | 0.0662 | 0.771 |
| 76 | 7.15 | 0.0544 | 0.1493 | 0.2985 | 0.0267 | 0.904 |
| 77 | 7.61 | 0.0352 | 0.0991 | 0.1990 | 0.0169 | 1.37 |
| 78 | 7.64 | 0.0386 | 0.1078 | 0.2170 | 0.0206 | 1.24 |
| 79 | 7.75 | 0.1069 | 0.3116 | 0.6283 | 0.0096 | 0.495 |
| 80 | 7.85 | 0.0505 | 0.1412 | 0.2848 | 0.0230 | 0.969 |
| 81 | 7.90 | 0.0418 | 0.1227 | 0.2520 | 0.0291 | 1.05 |
| 82 | 7.91 | 0.1164 | 0.3310 | 0.6635 | 0.0193 | 0.454 |
| 83 | 8.00 | 0.0791 | 0.2068 | 0.4088 | 0.0402 | 0.644 |
| 84 | 8.00 | 0.0433 | 0.1143 | 0.2265 | 0.0493 | 0.973 |
| 85 | 8.76 | 0.1090 | 0.3363 | 0.6950 | 0.0061 | 0.465 |
| 86 | 8.76 | 0.1207 | 0.3611 | 0.7400 | 0.0081 | 0.431 |
| 87 | 9.34 | 0.0494 | 0.1359 | 0.2740 | 0.0076 | 1.11 |
| 88 | 9.48 | 0.1074 | 0.4252 | 0.9435 | 0.0001 | 0.374 |
| 89 | 9.50 | 0.0426 | 0.1209 | 0.2453 | 0.0001 | 1.32 |
| 90 | 9.60 | 0.1150 | 0.4085 | 0.8876 | 0.0018 | 0.388 |
| 91 | 11.10 | 0.0949 | 0.3815 | 0.8245 | 0.0009 | 0.416 |
| 92 | 11.12 | 0.0987 | 0.3510 | 0.7408 | 0.0011 | 0.452 |
| 93 | 11.79 | 0.1396 | 0.3854 | 0.7775 | 0.0075 | 0.405 |
| 94 | 11.80 | 0.1436 | 0.3997 | 0.8070 | 0.0124 | 0.386 |
| 95 | 13.73 | 0.1437 | 0.5102 | 1.0885 | 0.0120 | 0.305 |
| 96 | 13.76 | 0.1431 | 0.5981 | 1.3012 | 0.0082 | 0.262 |
| 97 | 14.20 | 0.0920 | 0.2357 | 0.4761 | 0.0169 | 0.630 |
| 98 | 14.22 | 0.0916 | 0.2437 | 0.4964 | 0.0127 | 0.621 |
| 99 | 16.36 | 0.3158 | 0.7200 | 1.4073 | 0.0013 | 0.221 |
| 100 | 16.42 | 0.2885 | 0.6508 | 1.2682 | 0.0046 | 0.243 |
| 101 | 19.02 | 0.4326 | 0.7874 | 1.4460 | 0.0171 | 0.198 |
| 102 | 19.05 | 0.2242 | 0.4279 | 0.7966 | 0.0164 | 0.358 |
| 103 | 19.35 | 0.2351 | 0.4320 | 0.7964 | 0.0089 | 0.361 |
| 104 | 19.60 | 0.2622 | 0.4869 | 0.8963 | 0.0019 | 0.326 |
| 105 | 21.61 | 0.2411 | 0.3962 | 0.7052 | 0.0384 | 0.366 |
| 106 | 21.70 | 0.1943 | 0.3265 | 0.5838 | 0.0681 | 0.403 |
| 107 | 21.99 | 0.1254 | 0.2085 | 0.3715 | 0.0204 | 0.695 |
| 108 | 22.62 | 0.1197 | 0.2089 | 0.3755 | 0.0000 | 0.762 |

Over the whole mesh at 300 K, with the branches numbered by frequency and the means weighted by heat capacity:

| Branch | Mean THz | Heat capacity (kJ/(m³ K)) | Mean speed (km/s) | Mean width (THz) | Particle conductivity (mW/(m K)) |
| --- | --- | --- | --- | --- | --- |
| 1 | 0.99 | 19.9 | 1.058 | 0.0277 | 180.6 |
| 2 | 1.07 | 19.9 | 0.941 | 0.0336 | 140.5 |
| 3 | 1.30 | 19.9 | 1.037 | 0.0382 | 72.3 |
| 4 | 1.38 | 20.0 | 0.804 | 0.0413 | 37.9 |
| 5 | 1.46 | 20.0 | 0.901 | 0.0400 | 36.5 |
| 6 | 1.54 | 20.0 | 0.696 | 0.0409 | 15.6 |
| 7 | 1.62 | 20.0 | 0.702 | 0.0505 | 16.6 |
| 8 | 1.69 | 20.0 | 0.555 | 0.0478 | 9.7 |
| 9 | 1.76 | 19.9 | 0.576 | 0.0526 | 9.2 |
| 10 | 1.80 | 19.9 | 0.535 | 0.0547 | 7.3 |
| 11 | 1.84 | 19.9 | 0.446 | 0.0538 | 5.6 |
| 12 | 1.89 | 19.9 | 0.451 | 0.0532 | 5.7 |
| 13 | 1.97 | 19.9 | 0.666 | 0.0604 | 9.9 |
| 14 | 2.06 | 19.9 | 0.596 | 0.0598 | 8.9 |
| 15 | 2.17 | 19.9 | 0.629 | 0.0750 | 7.0 |
| 16 | 2.24 | 19.9 | 0.671 | 0.0831 | 7.5 |
| 17 | 2.33 | 19.8 | 0.587 | 0.0803 | 5.9 |
| 18 | 2.40 | 19.8 | 0.683 | 0.0819 | 7.2 |
| 19 | 2.52 | 19.8 | 0.622 | 0.0833 | 7.1 |
| 20 | 2.59 | 19.8 | 0.635 | 0.0810 | 7.2 |
| 21 | 2.68 | 19.8 | 0.709 | 0.0841 | 9.0 |
| 22 | 2.76 | 19.8 | 0.534 | 0.0827 | 5.1 |
| 23 | 2.86 | 19.7 | 0.615 | 0.0938 | 5.6 |
| 24 | 2.91 | 19.7 | 0.553 | 0.0928 | 4.5 |
| 25 | 3.03 | 19.7 | 0.619 | 0.1004 | 5.1 |
| 26 | 3.10 | 19.7 | 0.617 | 0.1036 | 4.7 |
| 27 | 3.17 | 19.6 | 0.576 | 0.1088 | 4.6 |
| 28 | 3.23 | 19.6 | 0.570 | 0.1098 | 4.5 |
| 29 | 3.29 | 19.6 | 0.422 | 0.1106 | 2.3 |
| 30 | 3.34 | 19.6 | 0.433 | 0.1096 | 2.2 |
| 31 | 3.42 | 19.6 | 0.429 | 0.1123 | 2.1 |
| 32 | 3.46 | 19.6 | 0.397 | 0.1185 | 1.9 |
| 33 | 3.54 | 19.5 | 0.413 | 0.1172 | 1.9 |
| 34 | 3.58 | 19.5 | 0.426 | 0.1201 | 2.1 |
| 35 | 3.63 | 19.5 | 0.355 | 0.1255 | 1.3 |
| 36 | 3.67 | 19.5 | 0.424 | 0.1237 | 1.8 |
| 37 | 3.74 | 19.5 | 0.340 | 0.1295 | 1.3 |
| 38 | 3.80 | 19.5 | 0.444 | 0.1341 | 1.8 |
| 39 | 3.94 | 19.4 | 0.493 | 0.1357 | 2.4 |
| 40 | 4.00 | 19.4 | 0.482 | 0.1414 | 2.4 |
| 41 | 4.10 | 19.4 | 0.468 | 0.1460 | 2.0 |
| 42 | 4.20 | 19.3 | 0.497 | 0.1488 | 2.0 |
| 43 | 4.29 | 19.3 | 0.583 | 0.1449 | 3.4 |
| 44 | 4.37 | 19.3 | 0.649 | 0.1469 | 3.7 |
| 45 | 4.46 | 19.2 | 0.455 | 0.1443 | 2.0 |
| 46 | 4.51 | 19.2 | 0.426 | 0.1404 | 1.6 |
| 47 | 4.56 | 19.2 | 0.429 | 0.1481 | 1.6 |
| 48 | 4.62 | 19.2 | 0.419 | 0.1488 | 1.5 |
| 49 | 4.70 | 19.2 | 0.420 | 0.1529 | 1.5 |
| 50 | 4.77 | 19.1 | 0.404 | 0.1579 | 1.3 |
| 51 | 4.83 | 19.1 | 0.355 | 0.1719 | 1.1 |
| 52 | 4.88 | 19.1 | 0.375 | 0.1761 | 1.1 |
| 53 | 4.95 | 19.1 | 0.345 | 0.1794 | 1.1 |
| 54 | 5.01 | 19.0 | 0.367 | 0.1755 | 1.2 |
| 55 | 5.09 | 19.0 | 0.461 | 0.1664 | 1.7 |
| 56 | 5.15 | 19.0 | 0.491 | 0.1686 | 1.8 |
| 57 | 5.27 | 18.9 | 0.516 | 0.1676 | 2.4 |
| 58 | 5.33 | 18.9 | 0.465 | 0.1667 | 1.7 |
| 59 | 5.40 | 18.9 | 0.441 | 0.1526 | 2.0 |
| 60 | 5.47 | 18.8 | 0.576 | 0.1513 | 3.1 |
| 61 | 5.57 | 18.8 | 0.512 | 0.1534 | 2.7 |
| 62 | 5.61 | 18.8 | 0.498 | 0.1535 | 2.5 |
| 63 | 5.77 | 18.7 | 0.554 | 0.1581 | 2.3 |
| 64 | 5.85 | 18.7 | 0.461 | 0.1638 | 2.1 |
| 65 | 5.96 | 18.6 | 0.271 | 0.1600 | 0.6 |
| 66 | 6.01 | 18.6 | 0.216 | 0.1621 | 0.5 |
| 67 | 6.06 | 18.6 | 0.307 | 0.1567 | 1.1 |
| 68 | 6.10 | 18.6 | 0.223 | 0.1609 | 0.6 |
| 69 | 6.15 | 18.5 | 0.381 | 0.1514 | 1.7 |
| 70 | 6.19 | 18.5 | 0.337 | 0.1463 | 1.1 |
| 71 | 6.32 | 18.4 | 0.541 | 0.1555 | 2.3 |
| 72 | 6.44 | 18.4 | 0.531 | 0.1619 | 2.4 |
| 73 | 6.92 | 18.1 | 0.350 | 0.1593 | 0.8 |
| 74 | 6.95 | 18.1 | 0.400 | 0.1579 | 1.1 |
| 75 | 7.10 | 18.1 | 0.228 | 0.1856 | 0.3 |
| 76 | 7.14 | 18.0 | 0.235 | 0.1820 | 0.3 |
| 77 | 7.54 | 17.8 | 0.404 | 0.1658 | 1.1 |
| 78 | 7.61 | 17.8 | 0.389 | 0.1724 | 0.9 |
| 79 | 7.75 | 17.7 | 0.376 | 0.1888 | 1.1 |
| 80 | 7.78 | 17.7 | 0.294 | 0.1795 | 0.7 |
| 81 | 7.87 | 17.6 | 0.296 | 0.1918 | 0.5 |
| 82 | 7.90 | 17.6 | 0.240 | 0.1908 | 0.4 |
| 83 | 8.00 | 17.5 | 0.335 | 0.2402 | 0.5 |
| 84 | 8.09 | 17.5 | 0.629 | 0.2680 | 1.7 |
| 85 | 8.96 | 17.0 | 0.678 | 0.2877 | 2.1 |
| 86 | 9.06 | 16.9 | 0.888 | 0.3132 | 3.0 |
| 87 | 9.32 | 16.7 | 0.479 | 0.2246 | 1.1 |
| 88 | 9.38 | 16.7 | 0.418 | 0.2282 | 0.8 |
| 89 | 10.01 | 16.3 | 1.172 | 0.2642 | 6.8 |
| 90 | 10.09 | 16.2 | 1.176 | 0.2694 | 6.7 |
| 91 | 11.50 | 15.3 | 1.853 | 0.3191 | 15.4 |
| 92 | 11.54 | 15.2 | 1.566 | 0.3169 | 12.2 |
| 93 | 12.60 | 14.5 | 1.702 | 0.3820 | 11.0 |
| 94 | 12.69 | 14.4 | 2.673 | 0.3800 | 35.5 |
| 95 | 13.37 | 13.9 | 1.000 | 0.4109 | 4.7 |
| 96 | 13.39 | 13.9 | 0.854 | 0.4325 | 3.2 |
| 97 | 14.83 | 12.8 | 4.006 | 0.4595 | 26.5 |
| 98 | 15.01 | 12.6 | 4.132 | 0.4583 | 30.5 |
| 99 | 16.83 | 11.3 | 1.089 | 0.6195 | 1.4 |
| 100 | 16.86 | 11.3 | 1.039 | 0.6095 | 1.3 |
| 101 | 18.90 | 9.9 | 0.546 | 0.6813 | 0.3 |
| 102 | 18.97 | 9.8 | 0.620 | 0.5703 | 0.4 |
| 103 | 19.07 | 9.7 | 0.881 | 0.5570 | 0.8 |
| 104 | 19.18 | 9.7 | 1.177 | 0.5159 | 1.6 |
| 105 | 21.65 | 8.0 | 0.216 | 0.3521 | 0.1 |
| 106 | 21.72 | 8.0 | 0.257 | 0.3258 | 0.1 |
| 107 | 21.95 | 7.9 | 0.635 | 0.2508 | 1.0 |
| 108 | 22.12 | 7.7 | 0.829 | 0.2535 | 1.2 |

The heat capacity comes to 1.91 MJ/(m³ K), and the last column to 0.900 W/(m K). The mean mode moves at 0.63 km/s and has a width of 0.17 THz, against a mean spacing between branches of 22.58/108 = 0.21 THz. Weighted by the particle conductivity, the median speed is 1.78 km/s, the median lifetime 4.5 ps and the median mean free path 5.1 nm.

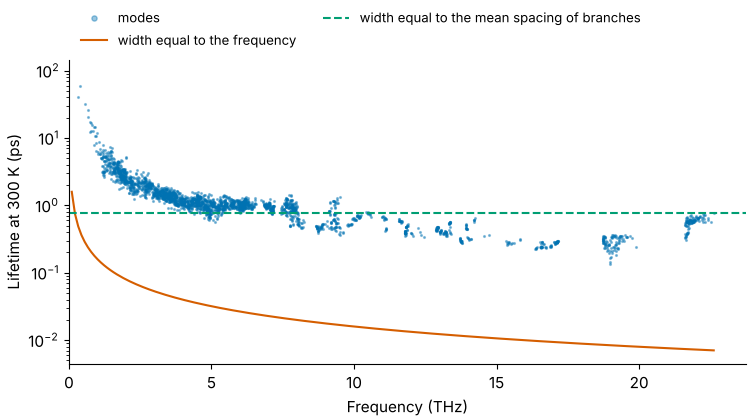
The lifetimes at 300 K of 2,500 modes of S12, picked at random from the mesh's distinct wave vectors. Modes below the dashed line overlap their neighbours, as do some above it where branches crowd. Below the solid line a mode would hardly oscillate, and none of those drawn lies there.

#### The conductivity

Conductivities are in W/(m K). x, y and z are the Cartesian axes in which the conventional cell's unit vectors are a = (1.000, 0.000, 0.000), b = (0.000, 1.000, 0.000), c = (−0.046, 0.000, 0.999).

| T (K) | xx | yy | zz | yz | xz | xy | Mean as particles | Mean between branches | Mean in total | Width ÷ frequency, capped at 100%, mean by heat capacity |
| --- | --- | --- | --- | --- | --- | --- | --- | --- | --- | --- |
| 50 | 4.780 | 4.826 | 8.438 | 0.000 | 0.120 | 0.000 | 5.958 | 0.056 | 6.015 | 0.4% |
| 100 | 1.934 | 1.964 | 3.826 | 0.000 | −0.007 | 0.000 | 2.430 | 0.145 | 2.575 | 0.9% |
| 150 | 1.297 | 1.345 | 2.893 | 0.000 | −0.036 | 0.000 | 1.643 | 0.202 | 1.845 | 1.4% |
| 200 | 1.019 | 1.075 | 2.466 | 0.000 | −0.046 | 0.000 | 1.280 | 0.239 | 1.520 | 1.9% |
| 300 | 0.765 | 0.825 | 1.969 | 0.000 | −0.050 | 0.000 | 0.900 | 0.286 | 1.186 | 2.9% |
| 400 | 0.647 | 0.708 | 1.674 | 0.000 | −0.048 | 0.000 | 0.693 | 0.316 | 1.010 | 3.9% |
| 500 | 0.581 | 0.640 | 1.480 | 0.000 | −0.045 | 0.000 | 0.563 | 0.337 | 0.900 | 4.9% |
| 600 | 0.539 | 0.596 | 1.344 | 0.000 | −0.042 | 0.000 | 0.473 | 0.353 | 0.826 | 5.8% |
| 750 | 0.502 | 0.554 | 1.204 | 0.000 | −0.038 | 0.000 | 0.381 | 0.372 | 0.753 | 7.3% |
| 900 | 0.479 | 0.528 | 1.107 | 0.000 | −0.035 | 0.000 | 0.319 | 0.386 | 0.705 | 8.7% |

At 300 K the principal values are 0.763, 0.825 and 1.97, and the terms between branches give 24% of the mean. From 300 to 600 K the mean goes as T to the power −0.52, where particles with a classical heat capacity would give −1. The value at 50 K hangs on few modes, and is the least sure.

With the heat capacity C, the mean conductivity gives the diffusivity κ/C, which sets how fast a change of temperature spreads, and the effusivity √(κC), which sets how much heat a surface takes up.

| T (K) | κ (W/(m K)) | C (MJ/(m³ K)) | Diffusivity (mm²/s) | Effusivity (W √s/(m² K)) |
| --- | --- | --- | --- | --- |
| 100 | 2.57 | 1.22 | 2.11 | 1770 |
| 300 | 1.19 | 1.91 | 0.620 | 1510 |
| 600 | 0.826 | 2.09 | 0.395 | 1310 |

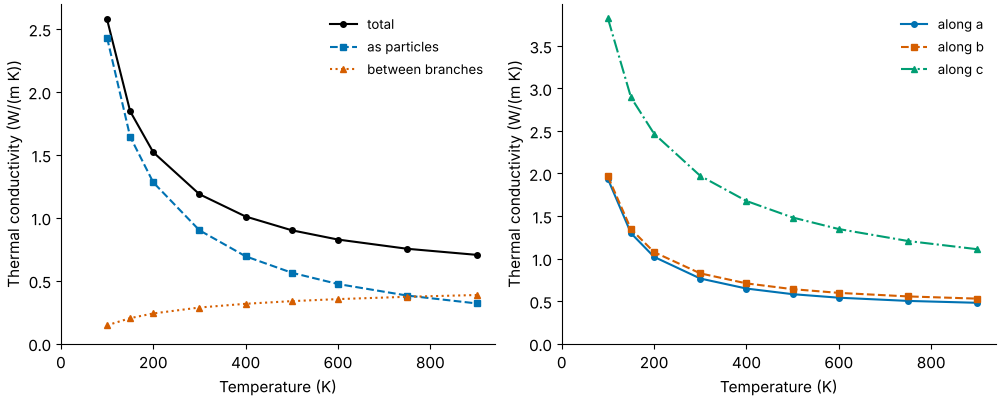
The lattice's thermal conductivity of S12, from the first run (on a mesh, with Lorentzian lines), as the mean over directions with its two parts (left), and in total along the conventional cell's axes (right).

#### Which phonons carry it

| Frequency (THz) | Particle conductivity at 300 K (mW/(m K)) |
| --- | --- |
| 0.00 to 1.13 | 387.4 |
| 1.13 to 2.26 | 181.4 |
| 2.26 to 3.39 | 77.3 |
| 3.39 to 4.52 | 33.2 |
| 4.52 to 5.65 | 25.8 |
| 5.65 to 6.79 | 17.4 |
| 6.79 to 7.92 | 7.2 |
| 7.92 to 9.05 | 5.2 |
| 9.05 to 10.18 | 8.4 |
| 10.18 to 11.31 | 22.9 |
| 11.31 to 12.44 | 51.3 |
| 12.44 to 13.57 | 17.2 |
| 13.57 to 14.70 | 28.5 |
| 14.70 to 15.83 | 21.6 |
| 15.83 to 16.96 | 8.9 |
| 16.96 to 18.10 | 0.8 |
| 18.10 to 19.23 | 1.8 |
| 19.23 to 20.36 | 1.3 |
| 20.36 to 21.49 | 0.0 |
| 21.49 to 22.62 | 2.4 |

| Mean free path up to (nm) | Share of the particle conductivity |
| --- | --- |
| 0.24 | 0.5% |
| 0.48 | 3.5% |
| 0.96 | 11.2% |
| 1.9 | 28.6% |
| 3.9 | 46.2% |
| 7.7 | 53.9% |
| 15 | 61.4% |
| 31 | 72.9% |
| 62 | 89.6% |

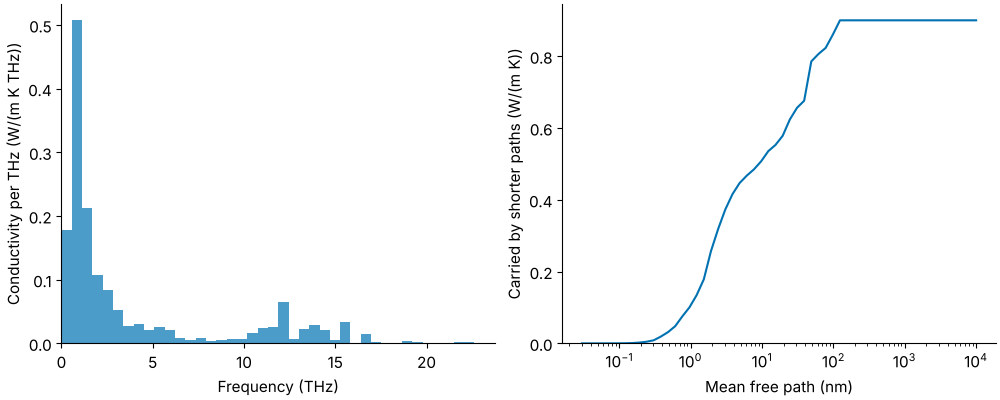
Which phonons of S12 carry the particle part of the conductivity at 300 K, by frequency (left) and accumulated over mean free path (right). Half of it comes from under 1.4 THz, and half from paths shorter than 5.1 nm.

Walls a distance L apart add a rate of about v/L to each mode. This is the mean conductivity with them, taking the terms between branches as unchanged, beside that of an isotopically pure crystal.

| T (K) | Large crystal | L = 10 nm | L = 30 nm | L = 100 nm | L = 1,000 nm | No isotopes |
| --- | --- | --- | --- | --- | --- | --- |
| 100 | 2.57 | 0.846 | 1.23 | 1.70 | 2.38 | 2.62 |
| 300 | 1.19 | 0.790 | 0.932 | 1.06 | 1.17 | 1.19 |
| 600 | 0.826 | 0.675 | 0.740 | 0.789 | 0.822 | 0.829 |

#### Convergence

At 300 K, as means over directions in W/(m K):

| Run | Wave vectors | Range of the constants (Å) | As particles | Between branches | Total |
| --- | --- | --- | --- | --- | --- |
| Main | 135 | 5.76 | 0.900 | 0.286 | 1.186 |
| Coarser mesh | 56 | 5.76 | 0.726 | 0.350 | 1.075 |
| Coarser mesh and shorter range | 56 | 4.73 | 0.787 | 0.355 | 1.142 |

The runs' differences give an error bar on the mean at 300 K. Where the finer mesh gives more, what a mesh misses is taken to go as its spacing.

| Source | Arithmetic | Change (W/(m K)) |
| --- | --- | --- |
| Mesh, carried on to an endless one | (1.186 − 1.075)/(∛(135/56) − 1) | 0.326 |
| Range of the constants | 1.142 − 1.075 | 0.067 |

The root of the sum of their squares is 0.333 W/(m K).

A finite mesh misses the longest sound waves, and relaxation times treat collisions that keep the crystal momentum as if they resisted the flow. Both tend to make the value too low, and leaving out four-phonon scattering and defects makes it too high.

### The polymorph's values

At 300 K the mean is 1.2 ± 0.3 W/(m K). That bar is the mean's alone, and covers the mesh and the range of the third-order constants, but those constants weren't tested against DFT for S12. It doesn't cover the harmonic supercell's size, four-phonon scattering, the shift of frequencies with temperature or defects, which may matter more.

At 300 K S12 conducts 0.765, 0.825 and 1.97 W/(m K) along its conventional axes a, b and c. Half of its particle part comes from mean free paths under 5.1 nm, and grains of 30 nm would bring the mean down to 0.932 W/(m K).

The potential has no spins, so magnetic order, its heat capacity and its coupling to the lattice are left out. For Mn in S12 44% of the rms force isn't harmonic at 600 K, so that element's motion is rough from there. No separate long-range electric term is added to the phonons, so the splitting of longitudinal from transverse optical modes is missing at Γ and rough near it. The values are for a perfect crystal, and assume that the phase survives at each temperature.

The mesh misses the longest sound waves, which its part of the bar doesn't cover. In other structures that left the conductivity too low as a rule, most of all when cold.

## Inelastic neutron scattering of polymorph S12

The phonons here are calculated in the learned interatomic potential that was used for the structure search.

A neutron that creates a phonon loses that phonon's energy, so the scattering at each momentum transfer Q maps the spectrum. For one mode of angular frequency ω and eigenvector e, the strength is |Σ b·exp(−Q·U·Q/2)·(Q·e)/√m|²·(n + 1)·ħ/(2ω). Σ runs over the primitive cell's N atoms, b is the natural element's coherent scattering length in pymatgen's table, U the atom's mean square displacement, m its mass and n the mode's occupation. The dynamical matrix is taken at Q with the atoms' positions in its phases, so e already holds the phase factor through which the atoms interfere. S(Q, E) is the sum of the strengths in an energy bin, averaged over the directions of Q, and divided by N and by the bin's width. Modes under 0.1 THz are left out.

### Polymorph S12

The phonons are the learned potential's, from a supercell of 2088 atoms. In each of 40 shells of Q, 0.25 1/Å thick, 100 vectors were drawn at random. The table gives S(Q, E) in thousandths of fm² per meV and atom, averaged over ranges of Q in 1/Å. Empty rows are skipped. Below the optical modes the scattering comes from few of the vectors, and is the least sure. Warming fills the low modes, but its thermal factor also weakens every one-phonon line, so the warm spectrum can lie under the cold one at high energies.

| Energy (meV) | 20 K, Q 0 to 2 | 20 K, Q 2 to 4 | 20 K, Q 4 to 6 | 20 K, Q 6 to 8 | 20 K, Q 8 to 10 | 300 K, Q 2 to 10 |
| --- | --- | --- | --- | --- | --- | --- |
| 0.0 to 2.4 | 0.4 | 10.4 | 19.9 | 27.0 | 71.2 | 196.2 |
| 2.4 to 4.9 | 1.9 | 25.8 | 56.8 | 102.4 | 169.3 | 323.3 |
| 4.9 to 7.3 | 7.9 | 58.7 | 136.4 | 245.7 | 386.7 | 531.2 |
| 7.3 to 9.7 | 6.9 | 49.2 | 121.5 | 227.8 | 345.1 | 375.7 |
| 9.7 to 12.1 | 3.8 | 29.6 | 74.4 | 133.1 | 208.6 | 186.8 |
| 12.1 to 14.6 | 4.7 | 32.0 | 86.4 | 150.6 | 238.8 | 185.6 |
| 14.6 to 17.0 | 3.8 | 27.6 | 70.3 | 129.0 | 201.1 | 140.6 |
| 17.0 to 19.4 | 2.3 | 21.8 | 59.9 | 103.4 | 159.1 | 101.1 |
| 19.4 to 21.9 | 2.3 | 22.3 | 56.7 | 103.8 | 159.0 | 94.0 |
| 21.9 to 24.3 | 1.7 | 15.5 | 41.7 | 70.6 | 103.1 | 59.4 |
| 24.3 to 26.7 | 2.0 | 15.0 | 43.2 | 75.5 | 108.4 | 56.7 |
| 26.7 to 29.1 | 0.9 | 4.8 | 12.1 | 24.3 | 35.8 | 16.6 |
| 29.1 to 31.6 | 1.5 | 8.2 | 23.5 | 39.3 | 61.2 | 28.2 |
| 31.6 to 34.0 | 2.2 | 11.6 | 31.0 | 58.4 | 86.2 | 39.0 |
| 34.0 to 36.4 | 0.1 | 1.2 | 2.6 | 4.5 | 7.9 | 3.7 |
| 36.4 to 38.9 | 1.1 | 6.0 | 16.6 | 27.2 | 39.4 | 18.8 |
| 38.9 to 41.3 | 0.6 | 3.2 | 7.4 | 14.2 | 25.1 | 10.1 |
| 41.3 to 43.7 | 0.6 | 2.1 | 5.9 | 8.5 | 14.1 | 6.2 |
| 43.7 to 46.1 | 0.2 | 0.9 | 2.6 | 4.6 | 5.8 | 3.0 |
| 46.1 to 48.6 | 0.2 | 1.6 | 3.9 | 7.4 | 11.4 | 5.0 |
| 48.6 to 51.0 | 0.4 | 4.3 | 7.5 | 14.0 | 21.4 | 9.9 |
| 51.0 to 53.4 | 0.3 | 1.8 | 4.3 | 8.9 | 10.8 | 5.3 |
| 53.4 to 55.9 | 0.6 | 4.1 | 11.4 | 22.9 | 34.1 | 14.9 |
| 55.9 to 58.3 | 0.3 | 2.8 | 6.5 | 12.2 | 19.0 | 8.2 |
| 58.3 to 60.7 | 0.1 | 0.7 | 1.7 | 3.4 | 4.7 | 2.1 |
| 60.7 to 63.1 | 0.0 | 0.2 | 0.6 | 1.4 | 1.5 | 0.7 |
| 63.1 to 65.6 | 0.0 | 0.3 | 1.0 | 1.9 | 1.7 | 1.0 |
| 65.6 to 68.0 | 0.1 | 1.0 | 2.0 | 4.2 | 7.8 | 2.9 |
| 68.0 to 70.4 | 0.4 | 2.4 | 5.8 | 11.6 | 16.6 | 7.0 |
| 70.4 to 72.9 | 0.2 | 1.2 | 3.1 | 5.2 | 7.5 | 3.2 |
| 75.3 to 77.7 | 0.2 | 1.3 | 3.5 | 7.3 | 8.9 | 3.9 |
| 77.7 to 80.1 | 0.6 | 4.6 | 11.4 | 21.6 | 29.9 | 12.4 |
| 80.1 to 82.6 | 0.1 | 0.8 | 1.6 | 3.2 | 5.6 | 2.0 |
| 87.4 to 89.9 | 0.6 | 2.2 | 6.9 | 10.9 | 17.8 | 6.8 |
| 89.9 to 92.3 | 0.7 | 3.0 | 8.5 | 16.3 | 21.3 | 9.0 |
| 92.3 to 94.7 | 0.0 | 0.2 | 0.7 | 1.2 | 2.0 | 0.7 |

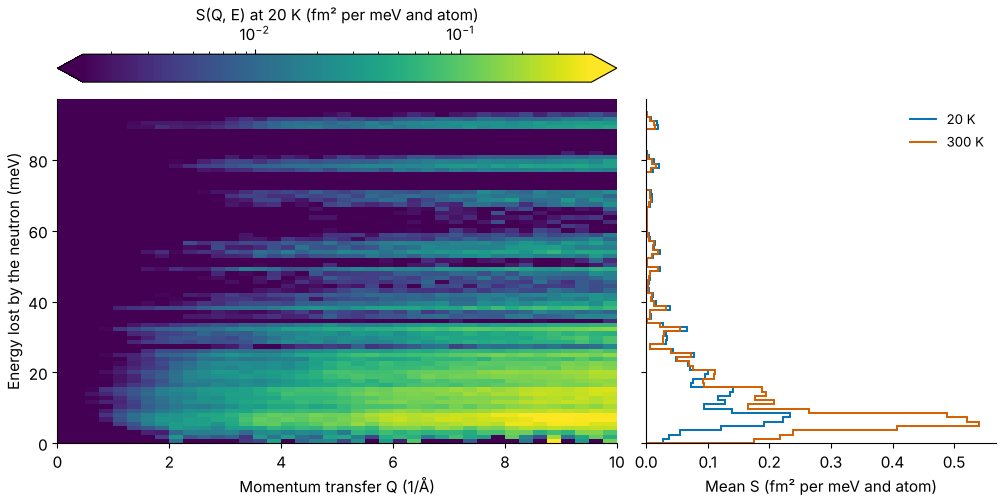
The coherent one-phonon scattering by a powder of S12 at 20 K (left, on a logarithmic scale), and its mean over Q from 2 to 10 1/Å at two temperatures (right). The speckle comes from sampling 100 vectors in each shell of Q.

These are the peaks of the mean spectrum at 20 K. A peak is a bin, 1.21 meV wide, that stands over three combined standard errors above the dip between it and any higher one. The search starts after the first bin that lies wholly above 0.1 THz, and at most the ten highest are listed.

| Energy (meV) | THz | S (fm² per meV and atom) | Standard error of S over ten batches of directions |
| --- | --- | --- | --- |
| 7.9 | 1.91 | 0.2332 | ±0.0019 |
| 11.5 | 2.79 | 0.1284 | ±0.0009 |
| 15.2 | 3.67 | 0.1406 | ±0.0022 |
| 20.0 | 4.84 | 0.1004 | ±0.0014 |
| 24.9 | 6.02 | 0.0782 | ±0.0012 |
| 32.2 | 7.78 | 0.0668 | ±0.0010 |
| 38.2 | 9.25 | 0.0385 | ±0.0009 |
| 49.2 | 11.89 | 0.0222 | ±0.0008 |
| 54.0 | 13.06 | 0.0230 | ±0.0010 |
| 78.3 | 18.94 | 0.0212 | ±0.0004 |

### Limits

As a test, six supercells were drawn from the harmonic phonons' own distribution of displacements, with zero-point motion. This is the rms force that the harmonic constants miss in them, as a share of the whole, at the first of 100, 300 and 600 K where it passes 40%. The test's supercell is smaller than the phonons', and has harmonic constants of its own. A large share need not shift an element's mean frequency much.

| T (K) | All atoms of S12 | O | Ti | Mn | Se |
| --- | --- | --- | --- | --- | --- |
| 600 | 36% | 33% | 34% | 44% | 37% |

The bars cover the sampling alone. Incoherent scattering, absorption, scattering by several phonons and the modes' widths are left out, as is which Q and E an instrument can reach. For Mn in S12 44% of the rms force isn't harmonic at 600 K, so that element's motion is rough from there. No separate long-range electric term is added to the phonons, so the splitting of longitudinal from transverse optical modes is missing at Γ and rough near it. The potential has no spins, and magnetic scattering is left out.

## Powder patterns and thermal motion of polymorph S12

DFT here is VASP in r²SCAN+rVV10.

The phonons here are calculated in the learned interatomic potential that was used for the structure search.

A powder pattern is how a laboratory would recognise the phase. The lines' places follow from the cell by Bragg's law, λ = 2d sin θ, and their strengths from the structure factor F = Σ f·exp(−2π² g·U·g)·exp(2πi g·r), summed over the atoms. Here g is the reciprocal vector of length 1/d, r an atom's place, U its tensor of mean square displacements, and f its scattering strength. For X-rays f starts at the atomic number and falls with sin θ/λ, and for neutrons it's a fixed length, which doesn't grow with the atomic number. Both come from standard tables for neutral, natural atoms. The wavelength is set to λ = 1.5406 Å (copper Kα₁) throughout.

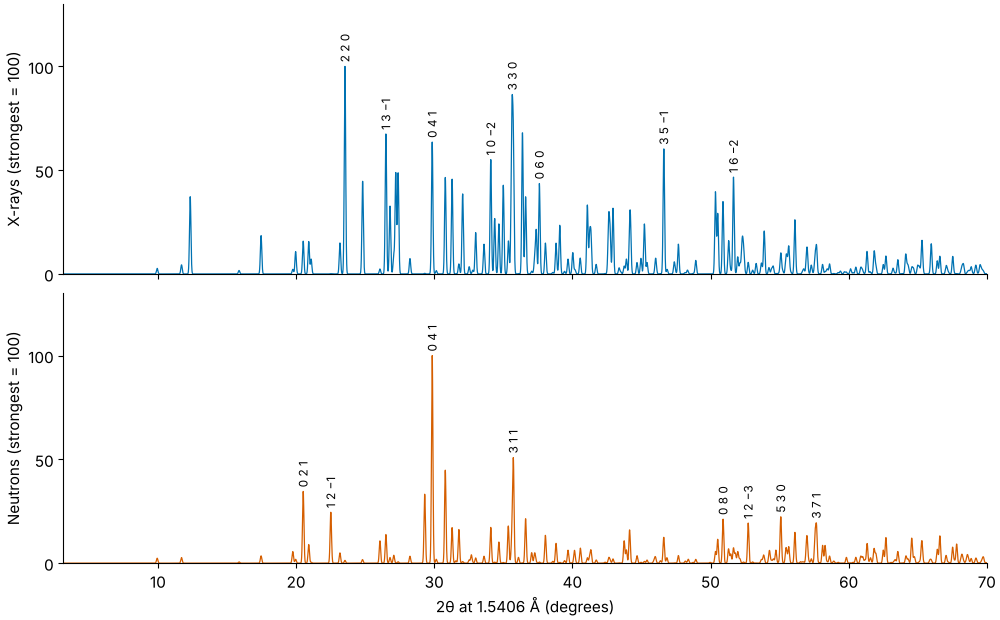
The calculated powder pattern of S12, for X-rays (top) and neutrons (bottom). Lines are given a full width of 0.12°, and some strong peaks are labelled, in the conventional cell of S12, by the reflection that adds the most at their top.

### Polymorph S12

DFT's static cell, in P2_1/c, has a = 8.883, b = 14.274 and c = 5.405 Å, with α = 90.0°, β = 92.4° and γ = 90.0°. The thermal strain comes from the learned potential's phonons in twelve strained cells. To first order it is the elastic compliance times Σ E·γ/V, where E is a mode's energy with its zero-point part, γ its Grüneisen tensor and V the volume. At 300 K that gives 0.14%, 0.44% and 0.46% along a, b and c. The cell then has a = 8.895, b = 14.338 and c = 5.430 Å, with α = 90.0°, β = 92.6° and γ = 90.0°, which is 1.0% larger in volume. The fractional coordinates are left as DFT's.

#### Thermal motion

An atom of mass m has U = Σ E·e·e*/(m·ω²), averaged over the mesh's wave vectors and summed over the branches, where E is a mode's energy with its zero-point part and e the atom's part of its eigenvector. These come from the learned potential's harmonic phonons, on a mesh of 12×8×4. A finite mesh misses a little of the longest waves' motion. At 300 K the distinct sites have the following, in Å², with B = 8π²U for the mean.

| Element and Wyckoff letter | x | y | z | Least U | Middle | Greatest | Mean U | B |
| --- | --- | --- | --- | --- | --- | --- | --- | --- |
| O e | 0.1551 | 0.7016 | 0.5678 | 0.0068 | 0.0082 | 0.0172 | 0.0108 | 0.85 |
| O e | 0.0670 | 0.2972 | 0.0702 | 0.0065 | 0.0088 | 0.0167 | 0.0107 | 0.84 |
| Ti e | 0.9529 | 0.2859 | 0.7553 | 0.0057 | 0.0080 | 0.0110 | 0.0082 | 0.65 |
| Mn e | 0.7917 | 0.5956 | 0.8352 | 0.0094 | 0.0138 | 0.0265 | 0.0166 | 1.31 |
| Mn e | 0.6909 | 0.3979 | 0.3462 | 0.0094 | 0.0152 | 0.0194 | 0.0147 | 1.16 |
| Se e | 0.6156 | 0.9213 | 0.7574 | 0.0095 | 0.0110 | 0.0159 | 0.0121 | 0.96 |
| Se e | 0.4331 | 0.3183 | 0.4020 | 0.0111 | 0.0142 | 0.0188 | 0.0147 | 1.16 |
| Se e | 0.8856 | 0.5588 | 0.3788 | 0.0094 | 0.0131 | 0.0145 | 0.0123 | 0.97 |
| Se e | 0.7324 | 0.4179 | 0.8665 | 0.0082 | 0.0103 | 0.0125 | 0.0103 | 0.82 |

| T (K) | Mean U of O | Mean U of Ti | Mean U of Mn | Mean U of Se |
| --- | --- | --- | --- | --- |
| 0 | 0.0036 | 0.0019 | 0.0028 | 0.0021 |
| 100 | 0.0050 | 0.0033 | 0.0058 | 0.0045 |
| 200 | 0.0077 | 0.0057 | 0.0106 | 0.0084 |
| 300 | 0.0107 | 0.0082 | 0.0156 | 0.0124 |
| 400 | 0.0139 | 0.0108 | 0.0207 | 0.0164 |
| 600 | 0.0203 | 0.0161 | 0.0309 | 0.0245 |
| 900 | 0.0301 | 0.0240 | 0.0462 | 0.0367 |

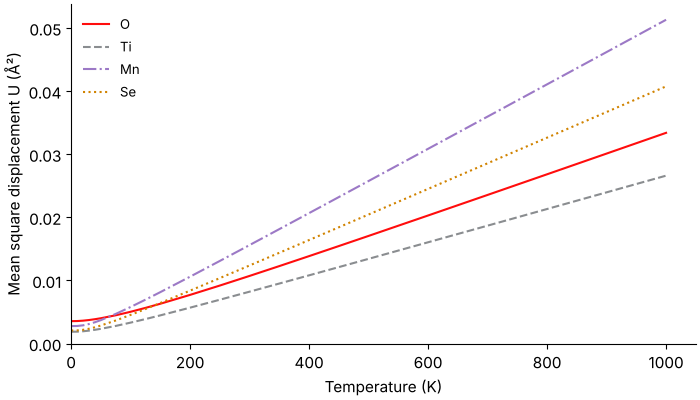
The harmonic mean square displacement along one direction in S12, averaged over directions and over each element's atoms. What remains at 0 K is zero-point motion.

#### The strongest X-ray line, worked through

For 2 2 0, d = 3.7764 Å, so 2θ = 23.54° and sin θ/λ = 0.1324 per Å. Each element's sum is over its atoms in the calculated cell of 36, and holds their phases and thermal factors.

| Element | f (electrons) | Sum, real part | Imaginary part |
| --- | --- | --- | --- |
| O | 6.76 | −0.962 | 0.000 |
| Ti | 18.24 | −2.947 | 0.000 |
| Mn | 21.40 | −2.033 | 0.000 |
| Se | 29.99 | −3.037 | 0.000 |

Adding f times each sum gives |F| = 194.8 electrons. The line's strength is |F|² times the number of equivalent reflections, 4, times the Lorentz and polarisation factor (1 + cos²2θ)/(sin²θ·cos θ) = 45.2. Neutrons have the same form without the factor 1 + cos²2θ.

#### Lines

From 2θ = 3.1° to 70°, 222 distinct reflections reach 1% of the strongest for X-rays or for neutrons. These are the 150 strongest. Reflections that overlap are listed apart.

| h k l | d (Å) | 2θ (°) | Equivalents | X-ray F (electrons) | X-ray strength (strongest = 100) | Neutron F (fm) | Neutron strength (strongest = 100) |
| --- | --- | --- | --- | --- | --- | --- | --- |
| 1 1 0 | 7.5528 | 11.71 | 4 | 19.9 | 4.4 | 8.6 | 2.7 |
| 0 2 0 | 7.1688 | 12.34 | 2 | 86.6 | 37.3 | 1.1 | 0.0 |
| 0 1 1 | 5.0733 | 17.47 | 4 | 61.5 | 18.5 | 14.6 | 3.5 |
| 1 1 −1 | 4.4888 | 19.76 | 4 | 24.2 | 2.2 | 20.9 | 5.6 |
| 2 0 0 | 4.4428 | 19.97 | 2 | 76.1 | 10.7 | 17.1 | 1.8 |
| 0 2 1 | 4.3256 | 20.52 | 4 | 63.8 | 14.3 | 53.8 | 34.5 |
| 2 1 0 | 4.2438 | 20.92 | 4 | 68.1 | 15.6 | 27.9 | 9.0 |
| 1 3 0 | 4.2090 | 21.09 | 4 | 46.4 | 7.1 | 6.2 | 0.4 |
| 1 2 −1 | 3.9460 | 22.51 | 4 | 6.7 | 0.1 | 49.6 | 24.5 |
| 1 2 1 | 3.8348 | 23.18 | 4 | 74.1 | 14.9 | 22.9 | 4.9 |
| 2 2 0 | 3.7764 | 23.54 | 4 | 194.8 | 100.0 | 12.1 | 1.3 |
| 0 3 1 | 3.5859 | 24.81 | 4 | 60.2 | 8.6 | 14.3 | 1.7 |
| 0 4 0 | 3.5844 | 24.82 | 2 | 175.4 | 36.3 | 2.2 | 0.0 |
| 2 1 −1 | 3.4152 | 26.07 | 4 | 33.5 | 2.4 | 37.8 | 10.7 |
| 1 3 −1 | 3.3606 | 26.50 | 4 | 181.3 | 67.5 | 43.5 | 13.8 |
| 1 4 0 | 3.3241 | 26.80 | 4 | 127.7 | 32.7 | 19.5 | 2.7 |
| 1 3 1 | 3.2911 | 27.07 | 4 | 67.4 | 8.9 | 23.3 | 3.8 |
| 2 1 1 | 3.2740 | 27.22 | 4 | 158.2 | 48.5 | 4.5 | 0.1 |
| 2 3 0 | 3.2540 | 27.39 | 4 | 159.3 | 48.6 | 9.8 | 0.7 |
| 2 2 −1 | 3.1571 | 28.24 | 4 | 64.3 | 7.4 | 22.7 | 3.3 |
| 2 2 1 | 3.0445 | 29.31 | 4 | 13.3 | 0.3 | 74.3 | 33.2 |
| 0 4 1 | 2.9905 | 29.85 | 4 | 199.7 | 63.6 | 131.2 | 100.0 |
| 3 1 0 | 2.9006 | 30.80 | 4 | 176.6 | 46.5 | 90.4 | 44.8 |
| 1 4 −1 | 2.8560 | 31.29 | 4 | 178.1 | 45.7 | 56.7 | 17.1 |
| 1 4 1 | 2.8130 | 31.79 | 4 | 58.9 | 4.8 | 56.0 | 16.2 |
| 2 4 0 | 2.7897 | 32.06 | 4 | 168.0 | 38.6 | 12.2 | 0.8 |
| 2 3 1 | 2.7503 | 32.53 | 4 | 51.3 | 3.5 | 17.6 | 1.5 |
| 3 2 0 | 2.7374 | 32.69 | 4 | 4.1 | 0.0 | 28.5 | 4.0 |
| 0 0 2 | 2.7121 | 33.00 | 2 | 176.2 | 19.9 | 32.3 | 2.5 |
| 0 1 2 | 2.6649 | 33.60 | 4 | 107.8 | 14.3 | 26.7 | 3.3 |
| 1 0 −2 | 2.6276 | 34.09 | 2 | 303.5 | 55.1 | 87.2 | 17.2 |
| 3 1 −1 | 2.6066 | 34.38 | 4 | 150.8 | 26.7 | 10.4 | 0.5 |
| 1 1 −2 | 2.5845 | 34.68 | 4 | 144.7 | 24.1 | 48.1 | 10.2 |
| 1 0 2 | 2.5617 | 35.00 | 2 | 275.1 | 42.7 | 12.2 | 0.3 |
| 0 2 2 | 2.5367 | 35.36 | 4 | 69.3 | 5.3 | 56.9 | 13.7 |
| 0 5 1 | 2.5351 | 35.38 | 4 | 99.6 | 11.0 | 32.7 | 4.5 |
| 1 1 2 | 2.5217 | 35.57 | 4 | 130.4 | 18.5 | 21.9 | 2.0 |
| 3 3 0 | 2.5176 | 35.63 | 4 | 241.7 | 63.5 | 53.7 | 12.1 |
| 3 1 1 | 2.5118 | 35.72 | 4 | 195.3 | 41.2 | 85.1 | 30.1 |
| 2 4 −1 | 2.5102 | 35.74 | 4 | 135.8 | 19.9 | 68.8 | 19.7 |
| 1 2 −2 | 2.4671 | 36.39 | 4 | 256.2 | 68.1 | 4.8 | 0.1 |
| 2 4 1 | 2.4525 | 36.61 | 4 | 164.0 | 27.5 | 64.1 | 16.3 |
| 1 5 −1 | 2.4516 | 36.63 | 4 | 98.5 | 9.9 | 36.1 | 5.2 |
| 1 5 1 | 2.4242 | 37.05 | 4 | 36.6 | 1.3 | 36.0 | 5.0 |
| 2 5 0 | 2.4093 | 37.29 | 4 | 76.6 | 5.8 | 29.6 | 3.4 |
| 3 2 1 | 2.4036 | 37.38 | 4 | 143.7 | 20.2 | 11.8 | 0.5 |
| 0 6 0 | 2.3896 | 37.61 | 2 | 300.6 | 43.6 | 17.2 | 0.6 |
| 2 0 −2 | 2.3632 | 38.05 | 2 | 176.6 | 14.7 | 84.9 | 13.4 |
| 3 3 −1 | 2.3181 | 38.82 | 4 | 128.5 | 14.8 | 51.6 | 9.5 |
| 1 3 −2 | 2.3025 | 39.09 | 4 | 161.6 | 23.1 | 10.4 | 0.4 |
| 2 0 2 | 2.2694 | 39.68 | 2 | 129.3 | 7.2 | 60.3 | 6.2 |
| 3 3 1 | 2.2506 | 40.03 | 4 | 110.3 | 10.2 | 0.2 | 0.0 |
| 2 2 −2 | 2.2444 | 40.15 | 4 | 28.7 | 0.7 | 40.3 | 5.5 |
| 2 5 −1 | 2.2223 | 40.56 | 4 | 85.1 | 5.9 | 4.9 | 0.1 |
| 4 0 0 | 2.2214 | 40.58 | 2 | 66.7 | 1.8 | 65.8 | 7.2 |
| 4 1 0 | 2.1952 | 41.08 | 4 | 204.4 | 33.1 | 28.4 | 2.6 |
| 0 6 1 | 2.1868 | 41.25 | 4 | 149.7 | 17.6 | 30.0 | 2.9 |
| 2 5 1 | 2.1820 | 41.35 | 4 | 151.0 | 17.8 | 43.0 | 5.9 |
| 1 4 −2 | 2.1192 | 42.63 | 4 | 175.4 | 22.5 | 22.4 | 1.5 |
| 1 6 1 | 2.1145 | 42.73 | 4 | 163.2 | 19.4 | 21.5 | 1.4 |
| 2 6 0 | 2.1045 | 42.94 | 4 | 210.0 | 31.7 | 26.1 | 2.0 |
| 1 4 2 | 2.0841 | 43.38 | 4 | 64.5 | 2.9 | 7.0 | 0.1 |
| 4 1 −1 | 2.0675 | 43.75 | 4 | 73.9 | 3.8 | 61.0 | 10.7 |
| 3 5 0 | 2.0602 | 43.91 | 4 | 102.4 | 7.2 | 47.0 | 6.3 |
| 2 3 2 | 2.0500 | 44.14 | 4 | 158.4 | 16.9 | 74.5 | 15.8 |
| 3 0 −2 | 2.0472 | 44.21 | 2 | 248.5 | 20.8 | 18.5 | 0.5 |
| 3 1 −2 | 2.0266 | 44.68 | 4 | 91.5 | 5.5 | 35.9 | 3.6 |
| 4 3 0 | 2.0144 | 44.96 | 4 | 107.7 | 7.5 | 12.5 | 0.4 |
| 4 1 1 | 2.0038 | 45.22 | 4 | 191.2 | 23.4 | 17.5 | 0.8 |
| 1 7 0 | 1.9959 | 45.40 | 4 | 93.0 | 5.5 | 23.5 | 1.5 |
| 0 5 2 | 1.9704 | 46.03 | 4 | 102.9 | 6.5 | 28.1 | 2.1 |
| 4 2 1 | 1.9476 | 46.60 | 4 | 107.9 | 7.0 | 18.8 | 0.9 |
| 3 5 −1 | 1.9465 | 46.62 | 4 | 299.8 | 53.6 | 60.7 | 9.6 |
| 2 4 2 | 1.9174 | 47.37 | 4 | 97.9 | 5.5 | 4.1 | 0.0 |
| 3 5 1 | 1.9060 | 47.67 | 4 | 159.1 | 14.4 | 38.3 | 3.6 |
| 3 6 0 | 1.8598 | 48.94 | 4 | 85.5 | 3.9 | 24.8 | 1.5 |
| 3 3 2 | 1.8106 | 50.36 | 4 | 280.8 | 39.5 | 49.5 | 5.6 |
| 4 4 −1 | 1.8051 | 50.52 | 4 | 241.4 | 29.0 | 71.2 | 11.5 |
| 0 6 2 | 1.7929 | 50.89 | 4 | 176.2 | 15.2 | 33.5 | 2.5 |
| 0 8 0 | 1.7922 | 50.91 | 2 | 290.1 | 20.6 | 130.0 | 18.9 |
| 2 5 2 | 1.7795 | 51.30 | 4 | 160.4 | 12.4 | 53.0 | 6.2 |
| 3 4 −2 | 1.7777 | 51.36 | 4 | 112.2 | 6.0 | 23.0 | 1.2 |
| 1 1 −3 | 1.7740 | 51.47 | 4 | 56.1 | 1.5 | 41.3 | 3.7 |
| 1 6 −2 | 1.7679 | 51.66 | 4 | 314.3 | 46.7 | 57.2 | 7.1 |
| 5 1 0 | 1.7636 | 51.80 | 4 | 4.5 | 0.0 | 45.1 | 4.4 |
| 4 0 −2 | 1.7582 | 51.97 | 2 | 185.1 | 8.0 | 68.7 | 5.1 |
| 0 2 3 | 1.7532 | 52.13 | 4 | 102.3 | 4.8 | 30.5 | 2.0 |
| 2 7 1 | 1.7493 | 52.25 | 4 | 120.5 | 6.7 | 4.3 | 0.0 |
| 1 6 2 | 1.7474 | 52.31 | 4 | 163.0 | 12.2 | 0.1 | 0.0 |
| 4 1 −2 | 1.7451 | 52.39 | 4 | 122.1 | 6.8 | 14.9 | 0.5 |
| 3 6 1 | 1.7440 | 52.42 | 4 | 83.3 | 3.2 | 1.2 | 0.0 |
| 1 2 −3 | 1.7346 | 52.73 | 4 | 111.4 | 5.6 | 95.7 | 19.3 |
| 3 4 2 | 1.7173 | 53.30 | 4 | 107.3 | 5.1 | 5.6 | 0.1 |
| 1 2 3 | 1.7058 | 53.69 | 4 | 106.9 | 4.9 | 28.2 | 1.6 |
| 0 8 1 | 1.7017 | 53.83 | 4 | 69.0 | 2.0 | 38.4 | 3.0 |
| 5 1 −1 | 1.6999 | 53.89 | 4 | 214.1 | 19.7 | 27.9 | 1.6 |
| 2 1 −3 | 1.6901 | 54.23 | 4 | 85.3 | 3.1 | 33.6 | 2.3 |
| 4 5 −1 | 1.6886 | 54.28 | 4 | 4.2 | 0.0 | 47.7 | 4.6 |
| 4 0 2 | 1.6814 | 54.53 | 2 | 127.9 | 3.4 | 29.2 | 0.9 |
| 1 8 −1 | 1.6758 | 54.73 | 4 | 0.5 | 0.0 | 56.1 | 6.3 |
| 1 8 1 | 1.6670 | 55.05 | 4 | 64.1 | 1.7 | 38.4 | 2.9 |
| 5 3 0 | 1.6657 | 55.09 | 4 | 116.9 | 5.6 | 97.6 | 18.7 |
| 5 2 −1 | 1.6652 | 55.11 | 4 | 87.7 | 3.1 | 30.1 | 1.8 |
| 5 1 1 | 1.6554 | 55.46 | 4 | 103.8 | 4.3 | 51.2 | 5.1 |
| 4 5 1 | 1.6534 | 55.54 | 4 | 124.0 | 6.2 | 37.0 | 2.7 |
| 4 3 −2 | 1.6501 | 55.66 | 4 | 173.5 | 12.0 | 61.9 | 7.4 |
| 2 1 3 | 1.6379 | 56.11 | 4 | 247.8 | 24.1 | 84.1 | 13.5 |
| 3 5 2 | 1.6161 | 56.93 | 4 | 109.6 | 4.6 | 45.4 | 3.8 |
| 1 7 −2 | 1.6154 | 56.96 | 4 | 45.9 | 0.8 | 40.3 | 3.0 |
| 0 4 3 | 1.6143 | 57.00 | 4 | 163.1 | 10.0 | 68.2 | 8.7 |
| 2 2 3 | 1.6068 | 57.29 | 4 | 106.8 | 4.3 | 33.8 | 2.1 |
| 1 4 −3 | 1.5998 | 57.57 | 4 | 113.7 | 4.8 | 70.0 | 9.0 |
| 1 7 2 | 1.5997 | 57.57 | 4 | 101.8 | 3.8 | 49.0 | 4.4 |
| 3 7 1 | 1.5972 | 57.67 | 4 | 165.5 | 10.1 | 95.7 | 16.7 |
| 2 8 −1 | 1.5968 | 57.69 | 4 | 90.7 | 3.0 | 15.4 | 0.4 |
| 4 3 2 | 1.5861 | 58.11 | 4 | 112.8 | 4.6 | 68.8 | 8.6 |
| 2 8 1 | 1.5816 | 58.29 | 4 | 54.0 | 1.0 | 68.8 | 8.5 |
| 5 3 1 | 1.5736 | 58.62 | 4 | 116.5 | 4.8 | 43.7 | 3.4 |
| 2 7 2 | 1.5205 | 60.88 | 4 | 93.9 | 2.9 | 42.9 | 3.1 |
| 5 5 0 | 1.5106 | 61.32 | 4 | 151.9 | 7.4 | 38.0 | 2.4 |
| 5 1 −2 | 1.5100 | 61.34 | 4 | 84.9 | 2.3 | 64.2 | 6.9 |
| 2 9 0 | 1.4996 | 61.82 | 4 | 65.4 | 1.3 | 42.3 | 2.9 |
| 4 5 −2 | 1.4989 | 61.85 | 4 | 171.6 | 9.3 | 50.7 | 4.2 |
| 3 3 −3 | 1.4963 | 61.97 | 4 | 104.2 | 3.4 | 51.2 | 4.3 |
| 3 8 −1 | 1.4847 | 62.51 | 4 | 121.3 | 4.5 | 62.0 | 6.2 |
| 6 0 0 | 1.4809 | 62.68 | 2 | 159.5 | 3.9 | 69.7 | 3.9 |
| 1 8 −2 | 1.4806 | 62.70 | 4 | 74.8 | 1.7 | 71.5 | 8.2 |
| 3 2 3 | 1.4803 | 62.71 | 4 | 104.3 | 3.3 | 14.3 | 0.3 |
| 4 7 −1 | 1.4626 | 63.56 | 4 | 147.7 | 6.5 | 58.8 | 5.5 |
| 2 9 −1 | 1.4511 | 64.12 | 4 | 165.1 | 7.9 | 25.8 | 1.0 |
| 5 1 2 | 1.4489 | 64.23 | 4 | 100.2 | 2.9 | 7.7 | 0.1 |
| 5 3 −2 | 1.4472 | 64.32 | 4 | 100.3 | 2.9 | 25.9 | 1.0 |
| 3 3 3 | 1.4424 | 64.56 | 4 | 37.8 | 0.4 | 44.8 | 3.1 |
| 3 4 −3 | 1.4423 | 64.56 | 4 | 68.1 | 1.3 | 69.9 | 7.5 |
| 0 10 0 | 1.4338 | 64.99 | 2 | 168.0 | 4.0 | 13.5 | 0.1 |
| 1 6 −3 | 1.4315 | 65.11 | 4 | 110.6 | 3.4 | 19.2 | 0.6 |
| 2 8 −2 | 1.4280 | 65.29 | 4 | 138.5 | 5.4 | 70.6 | 7.6 |
| 4 1 −3 | 1.4275 | 65.32 | 4 | 179.1 | 9.0 | 33.9 | 1.7 |
| 3 7 2 | 1.4147 | 65.98 | 4 | 125.5 | 4.3 | 20.5 | 0.6 |
| 6 3 0 | 1.4146 | 65.99 | 4 | 173.5 | 8.2 | 19.2 | 0.5 |
| 2 8 2 | 1.4065 | 66.41 | 4 | 134.7 | 4.9 | 44.2 | 2.9 |
| 3 9 0 | 1.4030 | 66.60 | 4 | 178.5 | 8.5 | 94.2 | 13.1 |
| 4 8 0 | 1.3948 | 67.04 | 4 | 101.0 | 2.7 | 46.4 | 3.1 |
| 0 10 1 | 1.3862 | 67.52 | 4 | 76.6 | 1.5 | 55.9 | 4.5 |
| 6 2 1 | 1.3858 | 67.54 | 4 | 159.6 | 6.6 | 43.1 | 2.7 |
| 3 5 −3 | 1.3808 | 67.82 | 4 | 25.2 | 0.2 | 79.8 | 9.2 |
| 1 10 −1 | 1.3720 | 68.31 | 4 | 129.8 | 4.3 | 27.1 | 1.0 |
| 1 10 1 | 1.3672 | 68.59 | 4 | 46.5 | 0.5 | 48.9 | 3.4 |
| 1 9 −2 | 1.3622 | 68.87 | 4 | 117.2 | 3.4 | 39.8 | 2.2 |
| 3 9 1 | 1.3513 | 69.51 | 4 | 127.3 | 4.0 | 7.2 | 0.1 |

### Limits

As a test, six supercells were drawn from the harmonic phonons' own distribution of displacements, with zero-point motion. This is the rms force that the harmonic constants miss in them, as a share of the whole, at the first of 100, 300 and 600 K where it passes 40%. The test's supercell is smaller than the phonons', and has harmonic constants of its own. A large share need not shift an element's mean frequency much.

| T (K) | All atoms of S12 | O | Ti | Mn | Se |
| --- | --- | --- | --- | --- | --- |
| 600 | 36% | 33% | 34% | 44% | 37% |

Texture, absorption, anomalous scattering and diffuse scattering are left out. The neutron pattern is the nuclei's alone, with no magnetic lines. For Mn in S12 44% of the rms force isn't harmonic at 600 K, so that element's motion is rough from there. No separate long-range electric term is added to the phonons, so the splitting of longitudinal from transverse optical modes is missing at Γ and rough near it. Fluorescence from Mn would raise the background at this wavelength (copper Kα₁).

## Local structure and the atoms' vibrations of polymorph S12

The phonons here are calculated in the learned interatomic potential that was used for the structure search.

Total scattering and X-ray absorption fine structure see distances between atoms, blurred by vibration. Neighbours tend to move together, so the blur is less than their separate motions would give. For two atoms joined by the unit vector d, the mean square relative displacement is σ² = d·U₁·d + d·U₂·d − 2⟨(d·u₁)(d·u₂)⟩, where U is an atom's own mean square displacement and the last term is summed over all the phonons with their phases.

### Polymorph S12

The phonons are the learned potential's, from a supercell of 2088 atoms and a mesh of 12×8×4 wave vectors. Distances are those of its static structure, with no thermal expansion.

#### Near contacts

Each row is a set of contacts that symmetry makes equal, in the first shell of its two elements. Two elements are listed if their shortest distance is within 1.25 times the larger of their nearest-neighbour distances. A shell ends at the widest gap in their distances that begins within 1.35 times the shortest. σ² is in Å². The last column is the share of the two atoms' separate motion at 300 K that their moving together removes.

| Pair | Length (Å) | In the primitive cell | σ² at 20 K | σ² at 100 K | σ² at 200 K | σ² at 300 K | σ² at 450 K | σ² at 600 K | Correlation |
| --- | --- | --- | --- | --- | --- | --- | --- | --- | --- |
| Ti–O | 1.807 | 4 | 0.0023 | 0.0023 | 0.0025 | 0.0028 | 0.0034 | 0.0041 | 82% |
| Ti–O | 1.900 | 4 | 0.0029 | 0.0030 | 0.0034 | 0.0041 | 0.0053 | 0.0067 | 77% |
| Ti–O | 1.918 | 4 | 0.0029 | 0.0030 | 0.0035 | 0.0041 | 0.0054 | 0.0068 | 69% |
| Ti–O | 1.998 | 4 | 0.0034 | 0.0036 | 0.0042 | 0.0052 | 0.0070 | 0.0090 | 61% |
| Mn–O | 2.037 | 4 | 0.0029 | 0.0031 | 0.0037 | 0.0046 | 0.0061 | 0.0078 | 74% |
| Mn–O | 2.047 | 4 | 0.0030 | 0.0032 | 0.0039 | 0.0048 | 0.0065 | 0.0083 | 73% |
| Ti–Se | 2.727 | 4 | 0.0033 | 0.0043 | 0.0069 | 0.0099 | 0.0144 | 0.0190 | 51% |
| Ti–Se | 2.775 | 4 | 0.0029 | 0.0039 | 0.0062 | 0.0088 | 0.0128 | 0.0169 | 50% |
| Mn–Se | 2.594 | 4 | 0.0027 | 0.0031 | 0.0046 | 0.0064 | 0.0093 | 0.0123 | 79% |
| Mn–Se | 2.607 | 4 | 0.0027 | 0.0034 | 0.0052 | 0.0072 | 0.0105 | 0.0139 | 68% |
| Mn–Se | 2.646 | 4 | 0.0031 | 0.0038 | 0.0059 | 0.0084 | 0.0123 | 0.0162 | 79% |
| Mn–Se | 2.691 | 4 | 0.0034 | 0.0045 | 0.0072 | 0.0103 | 0.0151 | 0.0200 | 66% |
| Mn–Se | 2.697 | 4 | 0.0036 | 0.0051 | 0.0084 | 0.0121 | 0.0179 | 0.0237 | 52% |
| Mn–Se | 2.711 | 4 | 0.0029 | 0.0036 | 0.0056 | 0.0079 | 0.0115 | 0.0152 | 64% |
| Mn–Se | 2.808 | 4 | 0.0043 | 0.0068 | 0.0118 | 0.0172 | 0.0254 | 0.0337 | 35% |
| Mn–Se | 2.913 | 4 | 0.0042 | 0.0071 | 0.0126 | 0.0183 | 0.0272 | 0.0361 | 37% |
| Mn–Se | 2.971 | 4 | 0.0046 | 0.0084 | 0.0151 | 0.0222 | 0.0330 | 0.0438 | 19% |
| Mn–Se | 2.992 | 4 | 0.0049 | 0.0093 | 0.0169 | 0.0248 | 0.0369 | 0.0491 | 9% |
| Se–Se | 2.385 | 4 | 0.0017 | 0.0018 | 0.0023 | 0.0031 | 0.0044 | 0.0058 | 86% |
| Se–Se | 2.436 | 4 | 0.0019 | 0.0022 | 0.0032 | 0.0044 | 0.0063 | 0.0082 | 84% |

Where a shell is narrow, a measurement sees its thermal σ² and the static variance of its lengths added together. By kind, and split at any gap of over 0.2 Å, these are:

| Pair | Contacts in the primitive cell | Mean length (Å) | Static variance (Å²) | Thermal σ² at 20 K (Å²) | At 300 K | Range of lengths (Å) | Range of σ² at 300 K |
| --- | --- | --- | --- | --- | --- | --- | --- |
| Ti–O | 16 | 1.906 | 0.0046 | 0.0029 | 0.0041 | 1.807 to 1.998 | 0.0028 to 0.0052 |
| Mn–O | 8 | 2.042 | 0.0000 | 0.0030 | 0.0047 | 2.037 to 2.047 | 0.0046 to 0.0048 |
| Ti–Se | 8 | 2.751 | 0.0006 | 0.0031 | 0.0093 | 2.727 to 2.775 | 0.0088 to 0.0099 |
| Mn–Se | 40 | 2.763 | 0.0199 | 0.0036 | 0.0135 | 2.594 to 2.992 | 0.0064 to 0.0248 |
| Se–Se | 8 | 2.410 | 0.0007 | 0.0018 | 0.0037 | 2.385 to 2.436 | 0.0031 to 0.0044 |

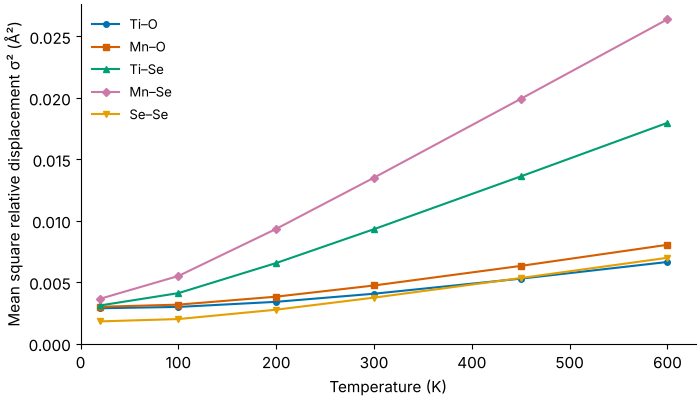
The mean σ² of each kind of near contact in S12. A stiff bond has a small value that rises slowly.

#### Pair distribution

Every pair within 13.5 Å adds a Gaussian of variance σ² at its distance. With ρᵢⱼ(r) the pairs of two elements per Å and per atom, each counted from both of its atoms, ρ the atoms per Å³ and w an element's weight, G(r) = Σ wᵢ·wⱼ·ρᵢⱼ(r)/(⟨w⟩²·r) − 4πr·ρ. Here ρ = 1/19.104. For X-rays w is taken as the atomic number, and for neutrons it is the natural element's scattering length in pymatgen's table. That length is negative for Mn and Ti, whose pairs with the other elements give negative peaks. At 300 K, in 1/Å²:

| r (Å) | X-rays | neutrons |
| --- | --- | --- |
| 1.20 | −0.79 | −0.79 |
| 1.30 | −0.86 | −0.86 |
| 1.40 | −0.92 | −0.92 |
| 1.50 | −0.99 | −0.99 |
| 1.60 | −1.05 | −1.05 |
| 1.70 | −1.08 | −1.32 |
| 1.80 | −0.81 | −3.19 |
| 1.90 | −0.67 | −4.36 |
| 2.00 | −0.65 | −4.79 |
| 2.10 | −1.04 | −3.15 |
| 2.20 | −1.41 | −1.59 |
| 2.30 | −0.97 | −0.10 |
| 2.40 | 0.64 | 4.36 |
| 2.50 | 0.17 | 0.07 |
| 2.60 | 1.18 | −5.99 |
| 2.70 | 1.71 | −7.04 |
| 2.80 | 0.92 | −4.58 |
| 2.90 | 0.36 | −1.39 |
| 3.00 | −0.34 | 0.57 |
| 3.10 | −0.61 | 1.81 |
| 3.20 | −0.64 | 2.44 |
| 3.30 | −0.40 | 2.65 |
| 3.40 | 0.15 | 2.97 |
| 3.50 | 1.22 | 5.18 |
| 3.60 | 1.55 | 6.82 |
| 3.70 | 0.54 | 4.93 |
| 3.80 | −0.31 | 2.21 |
| 3.90 | −0.50 | 0.48 |
| 4.00 | −0.26 | −0.99 |
| 4.10 | 0.11 | −1.07 |
| 4.20 | 0.27 | −0.14 |
| 4.30 | 0.28 | −0.14 |
| 4.40 | 0.23 | −1.30 |
| 4.50 | 0.05 | −1.96 |
| 4.60 | −0.45 | −2.21 |
| 4.70 | −0.82 | −2.49 |
| 4.80 | −0.81 | −2.40 |
| 4.90 | −0.69 | −2.71 |
| 5.00 | −0.63 | −2.97 |
| 5.10 | −0.70 | −2.25 |
| 5.20 | −0.46 | −0.93 |
| 5.30 | 0.52 | 0.88 |
| 5.40 | 1.56 | 2.49 |
| 5.50 | 1.61 | 2.83 |
| 5.60 | 1.00 | 2.20 |
| 5.70 | 0.39 | 1.02 |
| 5.80 | −0.03 | 0.49 |
| 5.90 | −0.18 | 0.91 |
| 6.00 | −0.06 | 0.99 |
| 6.10 | 0.09 | 0.21 |
| 6.20 | 0.13 | −0.61 |
| 6.30 | 0.01 | −0.68 |
| 6.40 | −0.26 | −0.01 |
| 6.50 | −0.48 | 0.72 |
| 6.60 | −0.75 | 0.87 |
| 6.70 | −1.13 | 0.87 |
| 6.80 | −1.38 | 0.97 |
| 6.90 | −1.27 | 0.73 |
| 7.00 | −0.81 | 0.20 |
| 7.10 | −0.11 | −0.07 |
| 7.20 | 0.67 | 0.21 |
| 7.30 | 1.21 | 0.61 |
| 7.40 | 1.26 | 0.58 |
| 7.50 | 0.86 | 0.19 |
| 7.60 | 0.30 | −0.38 |
| 7.70 | −0.13 | −1.44 |
| 7.80 | −0.20 | −2.52 |
| 7.90 | 0.22 | −2.58 |
| 8.00 | 0.67 | −2.04 |

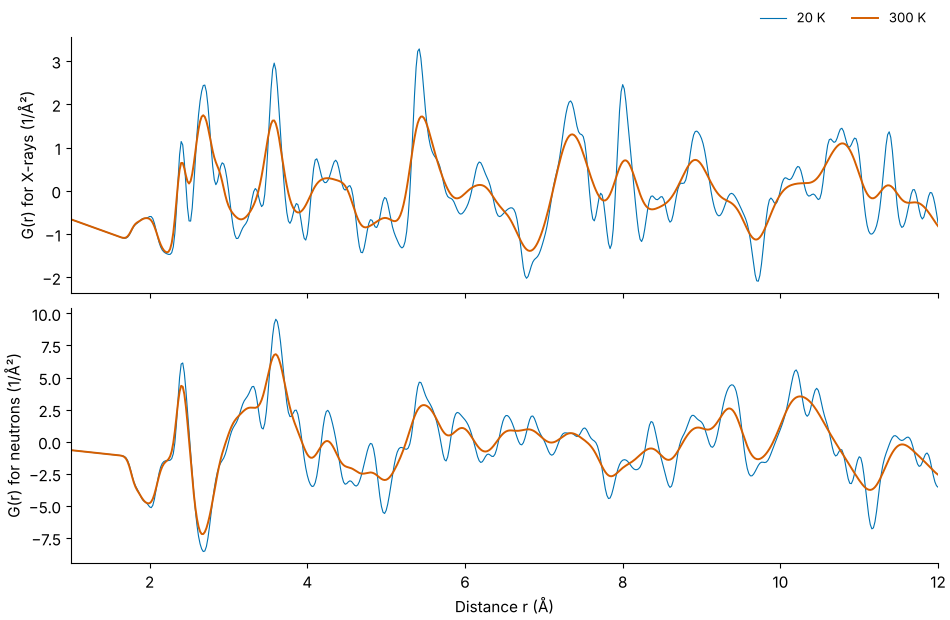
The reduced pair distribution function of S12 at 20 and 300 K, weighted for X-rays and for neutrons. The peaks' widths come from harmonic vibration alone, with no instrument's blur.

#### Kinetic energies and isotopes

An atom's kinetic energy K is half of its share of every mode's energy, and its mean force constant is its mass times its mean square angular frequency. K exceeds the classical 3kT/2 by an amount that, when hot, goes as the force constant over the mass, so among one element's sites the stiffest draws the heavy isotopes most. Modes too soft to count elsewhere are given their classical energy here. For a nominal isotope one unit heavier than the element's mean mass m, whether or not it has one, ln β = (K/kT − 3/2)/(m + 1), to first order in the mass. For the first site below at 300 K that is (53.868/25.852 − 1.5)/(16.00 + 1) = 34.34×10⁻³. Between two phases at equilibrium the difference of their 1000 ln β is the vibrational part of the fractionation, per thousand. In the heaviest elements the nucleus's size matters more.

| Element | Atoms | Nearest neighbour (Å) | K at 20 K (meV) | K at 300 K | K at 600 K | Force constant (N/m) | 1000 ln β at 300 K | At 600 K |
| --- | --- | --- | --- | --- | --- | --- | --- | --- |
| O | 4 | 1.807 | 39.976 | 53.868 | 85.838 | 218 | 34.34 | 9.42 |
| O | 4 | 1.900 | 39.695 | 53.246 | 85.403 | 205 | 32.92 | 8.93 |
| Ti | 4 | 1.807 | 27.457 | 46.789 | 81.827 | 332 | 6.34 | 1.69 |
| Mn | 4 | 2.047 | 14.028 | 40.843 | 78.607 | 92 | 1.43 | 0.36 |
| Mn | 4 | 2.037 | 14.017 | 40.838 | 78.605 | 92 | 1.42 | 0.36 |
| Se | 4 | 2.385 | 14.038 | 40.866 | 78.615 | 133 | 1.01 | 0.26 |
| Se | 4 | 2.385 | 12.721 | 40.534 | 78.445 | 112 | 0.85 | 0.22 |
| Se | 4 | 2.436 | 12.725 | 40.429 | 78.391 | 105 | 0.80 | 0.20 |
| Se | 4 | 2.607 | 12.212 | 40.222 | 78.286 | 92 | 0.70 | 0.18 |

### Limits

As a test, six supercells were drawn from the harmonic phonons' own distribution of displacements, with zero-point motion. This is the rms force that the harmonic constants miss in them, as a share of the whole, at the first of 100, 300 and 600 K where it passes 40%. The test's supercell is smaller than the phonons', and has harmonic constants of its own. A large share need not shift an element's mean frequency much.

| T (K) | All atoms of S12 | O | Ti | Mn | Se |
| --- | --- | --- | --- | --- | --- |
| 600 | 36% | 33% | 34% | 44% | 37% |

The motion is harmonic, so the peaks are symmetric. These values have no error bar of their own. The potential has no spins, so magnetic order, its heat capacity and its coupling to the lattice are left out. For Mn in S12 44% of the rms force isn't harmonic at 600 K, so that element's motion is rough from there. No separate long-range electric term is added to the phonons, so the splitting of longitudinal from transverse optical modes is missing at Γ and rough near it.
